# Simulated properties of NaInAgHgO2, polymorph S169

The nominal charges in NaInAgHgO2 are Na +1, In +1, Ag +1, Hg +1 and O -2. A structure search gave the polymorphs and their orderings their names. “The learned potential” is the interatomic potential of that search. These logs supplement a report on the compound, whose other calculations supply the inputs that aren't derived here.

S169, an ordered state, as partly relaxed in r²SCAN+rVV10 with no U, in fractional coordinates:
P1; a 3.227, b 5.587, c 41.184, α 91.0, β 92.1, γ 90.0
Na 0.479 0.052 0.503
Na 0.045 0.241 0.634
Na 0.978 0.552 0.503
Na 0.544 0.741 0.634
Na 0.233 0.967 0.005
Na 0.797 0.159 0.136
Na 0.733 0.467 0.005
Na 0.297 0.659 0.136
In 0.016 0.899 0.569
In 0.201 0.623 0.940
In 0.516 0.399 0.569
In 0.701 0.123 0.940
In 0.766 0.818 0.071
In 0.445 0.708 0.439
In 0.266 0.318 0.071
In 0.944 0.208 0.438
Ag 0.632 0.805 0.807
Ag 0.132 0.243 0.807
Ag 0.606 0.110 0.753
Ag 0.157 0.941 0.861
Ag 0.885 0.888 0.306
Ag 0.385 0.323 0.307
Ag 0.359 0.012 0.252
Ag 0.410 0.020 0.359
Hg 0.106 0.587 0.756
Hg 0.076 0.919 0.697
Hg 0.657 0.457 0.858
Hg 0.572 0.422 0.693
Hg 0.861 0.526 0.256
Hg 0.829 0.839 0.196
Hg 0.909 0.544 0.357
Hg 0.328 0.339 0.196
O 0.503 0.729 0.542
O 0.715 0.793 0.970
O 0.189 0.953 0.914
O 0.529 0.069 0.599
O 0.005 0.229 0.542
O 0.215 0.293 0.970
O 0.689 0.453 0.914
O 0.029 0.570 0.599
O 0.253 0.649 0.044
O 0.958 0.878 0.468
O 0.432 0.038 0.413
O 0.280 0.989 0.101
O 0.754 0.149 0.044
O 0.456 0.378 0.468
O 0.932 0.538 0.413
O 0.780 0.488 0.101
Na has 3 or 6 O at 2.34–2.49 Å; In has 6 O at 2.14–2.23 Å; Ag has 0 or 1 O at 2.20–2.21 Å; Hg has 0 or 1 O at 2.30–2.32 Å.
By those neighbours, the Na polyhedra share corners and edges with one another and form sheets; the In polyhedra share edges with one another and form sheets; no two Ag share an anion; no two Hg share an anion. All the bonds between cations and anions together form isolated groups and sheets.

A calculation below may use another cell or other axes, or relax the structure again.

## Charges and bonding of NaInAgHgO2 in polymorph S169

It is one ordered structure, in space group P1.

Bader's analysis divides space at the surfaces across which the electron density has no gradient, so that each nucleus has a basin. The basins were found in the density of all electrons, rebuilt from the projector-augmented waves, with the weights of Yu and Trinkle in critic2. The smooth valence density was then added up in them, since a grid can't resolve the cusps at the nuclei.

The cell has 48 atoms, and these vectors in Å, which fix the axes x, y and z and all fractional coordinates: a₁ = (3.2273, 0.0008, 0.0042); a₂ = (0.0013, 5.5866, -0.0112); a₃ = (1.6676, 0.8347, 41.1503). The density is that of r²SCAN+rVV10 in VASP at 600 eV, on a 10×6×1 mesh of k-points, and is tabulated on a grid of 54×96×720 points.

```
       N       E                     dE             d eps       ncg     rms          rms(c)
DAV:   1    -0.896967365674E+03   -0.89697E+03   -0.24578E+01 37215   0.328E+01    0.247E+01
DAV:   2    -0.893191055822E+03    0.37763E+01   -0.15652E+01 40080   0.211E+01    0.882E+00
DAV:   3    -0.893091930755E+03    0.99125E-01   -0.11337E+00 41625   0.654E+00    0.635E+00
DAV:   4    -0.892943417647E+03    0.14851E+00   -0.26541E-01 40635   0.410E+00    0.459E+00
DAV:   5    -0.892876689523E+03    0.66728E-01   -0.90246E-02 41160   0.260E+00    0.209E+00
DAV:   6    -0.892833803169E+03    0.42886E-01   -0.64596E-02 41385   0.222E+00    0.359E-01
DAV:   7    -0.892827249082E+03    0.65541E-02   -0.41043E-02 41880   0.116E+00    0.429E-01
DAV:   8    -0.892825632017E+03    0.16171E-02   -0.89568E-03 42180   0.557E-01    0.391E-01
DAV:   9    -0.892822354323E+03    0.32777E-02   -0.31754E-03 40350   0.580E-01    0.169E-01
DAV:  10    -0.892820240533E+03    0.21138E-02   -0.33498E-03 39630   0.574E-01    0.901E-02
DAV:  11    -0.892820343542E+03   -0.10301E-03   -0.31561E-03 36165   0.246E-01    0.854E-02
DAV:  12    -0.892820378330E+03   -0.34788E-04   -0.52445E-04 31185   0.129E-01    0.563E-02
DAV:  13    -0.892820275777E+03    0.10255E-03   -0.12960E-04 21645   0.130E-01    0.305E-02
DAV:  14    -0.892820308280E+03   -0.32503E-04   -0.12621E-04 26700   0.757E-02    0.155E-02
DAV:  15    -0.892820308105E+03    0.17519E-06   -0.16692E-05 16605   0.507E-02
   1 F= -.89282031E+03 E0= -.89280865E+03  d E =-.233118E-01
```

This is critic2's table, with the atoms in order of atomic number. Volumes are in bohr³, each of 0.14818 Å³. The last column has the valence electrons in each basin, and the columns cp, ncp and mult, which label the sites, aren't used. Nor are Pop and Lap, the sums of the whole density and its Laplacian, which the cusps spoil.

```
* Integrated atomic properties
# Integrable properties 1 to 4
# Id   cp   ncp   Name  Z   mult     Volume            Pop             Lap          electrons
  1    1    1      O    8   --   9.73936988E+01  9.39108264E+00  3.25314654E-01  7.34330457E+00
  2    2    2      O    8   --   9.76618095E+01  9.39479538E+00 -9.80532130E-02  7.36972996E+00
  3    3    3      O    8   --   8.85237050E+01  9.23975561E+00  1.10884349E-02  7.25578084E+00
  4    4    4      O    8   --   9.98719778E+01  9.38553421E+00  1.48532914E-01  7.38514998E+00
  5    5    5      O    8   --   9.74771007E+01  9.43435164E+00  2.99680438E-01  7.34295867E+00
  6    6    6      O    8   --   9.77488639E+01  9.38278407E+00 -2.54265612E-01  7.36776867E+00
  7    7    7      O    8   --   8.91518704E+01  9.24282292E+00  3.99338596E-02  7.23883481E+00
  8    8    8      O    8   --   9.95573536E+01  9.39202640E+00  8.21782161E-02  7.38416398E+00
  9    9    9      O    8   --   9.76054174E+01  9.33438433E+00  6.90723520E-01  7.34427412E+00
  10   10   10     O    8   --   9.74195018E+01  9.36013548E+00  1.11465816E-01  7.37061247E+00
  11   11   11     O    8   --   8.81858925E+01  9.26277606E+00 -2.77002920E-01  7.25528484E+00
  12   12   12     O    8   --   9.90540687E+01  9.37543110E+00  1.14838619E-02  7.38370831E+00
  13   13   13     O    8   --   9.77064593E+01  9.32507619E+00  3.76573497E-01  7.34437044E+00
  14   14   14     O    8   --   9.75429336E+01  9.36371589E+00 -4.57839403E-03  7.36913763E+00
  15   15   15     O    8   --   8.85294958E+01  9.26652334E+00 -5.24366766E-01  7.24024542E+00
  16   16   16     O    8   --   9.91941716E+01  9.37429235E+00  3.46331296E-01  7.38442999E+00
  17   17   17     Na   11  --   5.27758870E+01  1.02097894E+01 -4.98088499E-02  6.14496634E+00
  18   18   18     Na   11  --   5.91042562E+01  1.01688728E+01 -5.79138498E-02  6.18132896E+00
  19   19   19     Na   11  --   5.27580087E+01  1.01588880E+01 -4.27469234E-02  6.14505101E+00
  20   20   20     Na   11  --   5.97227855E+01  1.01690412E+01 -3.32138867E-02  6.18004550E+00
  21   21   21     Na   11  --   5.29203506E+01  1.00915466E+01 -4.91627701E-02  6.14476409E+00
  22   22   22     Na   11  --   5.86509531E+01  1.01194084E+01 -9.78326874E-02  6.18253711E+00
  23   23   23     Na   11  --   5.28969366E+01  1.00841398E+01 -8.28329119E-02  6.14485587E+00
  24   24   24     Na   11  --   5.85506268E+01  1.01008058E+01  1.05071794E-02  6.18187727E+00
  25   25   25     Ag   47  --   1.24028124E+02  4.53019852E+01  4.36715741E-02  1.89187352E+01
  26   26   26     Ag   47  --   1.23289467E+02  4.52538911E+01  5.73545214E-02  1.89072072E+01
  27   27   27     Ag   47  --   1.29272334E+02  4.57229318E+01  5.63686719E-02  1.89607010E+01
  28   28   28     Ag   47  --   1.33671903E+02  4.63682713E+01 -3.01157674E-01  1.87677880E+01
  29   29   29     Ag   47  --   1.24622047E+02  4.54295326E+01 -7.99452106E-01  1.89480275E+01
  30   30   30     Ag   47  --   1.21242383E+02  5.38900852E+01  1.03487126E+00  1.88911552E+01
  31   31   31     Ag   47  --   1.27813048E+02  4.58007727E+01 -1.09114976E-01  1.89577441E+01
  32   32   32     Ag   47  --   1.32689721E+02  4.66863425E+01 -3.95912013E-01  1.87651038E+01
  33   33   33     In   49  --   7.95790551E+01  4.71612163E+01 -2.02563587E-01  1.11440321E+01
  34   34   34     In   49  --   7.86167094E+01  5.65140282E+01  1.39742372E-01  1.11126881E+01
  35   35   35     In   49  --   7.95947282E+01  4.74597882E+01 -2.84702933E-01  1.11443182E+01
  36   36   36     In   49  --   7.87031393E+01  5.48832485E+01 -4.09575698E-01  1.11109521E+01
  37   37   37     In   49  --   7.95776736E+01  4.54321138E+01 -1.11923852E-01  1.11443307E+01
  38   38   38     In   49  --   7.84218221E+01  4.69159336E+01 -6.05465690E-02  1.11113549E+01
  39   39   39     In   49  --   7.95483178E+01  4.54335517E+01 -6.87650048E-02  1.11445300E+01
  40   40   40     In   49  --   7.85962965E+01  4.60752644E+01 -1.07221078E-01  1.11097621E+01
  41   41   41     Hg   80  --   1.55276643E+02  7.66820790E+01 -4.90442931E-02  2.01083838E+01
  42   42   42     Hg   80  --   1.90865097E+02  7.70695610E+01 -3.14723239E-01  2.03214026E+01
  43   43   43     Hg   80  --   1.56674821E+02  7.80389640E+01 -1.36015309E-02  1.98438398E+01
  44   44   44     Hg   80  --   1.90596931E+02  7.54382810E+01  1.59846231E-01  2.03192877E+01
  45   45   45     Hg   80  --   1.52737438E+02  7.68334769E+01  2.54287497E-02  2.00987405E+01
  46   46   46     Hg   80  --   1.87841716E+02  7.87067169E+01  3.34147583E-02  2.03397840E+01
  47   47   47     Hg   80  --   1.55867480E+02  7.98773039E+01  1.08834632E+00  1.98444969E+01
  48   48   48     Hg   80  --   1.87593150E+02  7.82115065E+01 -2.92774798E-01  2.03004504E+01
------------------------------------------------------------------------------------------------
  Sum                            5.00672417E+03  1.61581483E+03  5.19018162E-12  5.67999997E+02
```

critic2 took 10.8 s, reading the grids included, with 16 threads (Intel(R) Xeon(R) Processor).

The basins hold 568.000 of the cell's 568 valence electrons, and fill 741.92 of its 741.92 Å³. An atom's charge is the valence count that the calculation gives it, less the electrons N in its basin. Its radius is that of a sphere of the basin's volume.

| Site | Atoms | Fractional position | Valence | N | Charge (e) | Volume (Å³) | Radius (Å) |
| --- | --- | --- | --- | --- | --- | --- | --- |
| Na1 | 1 | 0.024 0.052 0.497 | 7 | 6.145 | +0.855 | 7.82 | 1.23 |
| Na2 | 1 | 0.589 0.241 0.366 | 7 | 6.181 | +0.819 | 8.76 | 1.28 |
| Na3 | 1 | 0.525 0.552 0.497 | 7 | 6.145 | +0.855 | 7.82 | 1.23 |
| Na4 | 1 | 0.090 0.741 0.366 | 7 | 6.180 | +0.820 | 8.85 | 1.28 |
| Na5 | 1 | 0.771 0.967 0.995 | 7 | 6.145 | +0.855 | 7.84 | 1.23 |
| Na6 | 1 | 0.339 0.159 0.864 | 7 | 6.183 | +0.817 | 8.69 | 1.28 |
| Na7 | 1 | 0.271 0.467 0.995 | 7 | 6.145 | +0.855 | 7.84 | 1.23 |
| Na8 | 1 | 0.839 0.659 0.864 | 7 | 6.182 | +0.818 | 8.68 | 1.27 |
| In1 | 1 | 0.554 0.899 0.431 | 13 | 11.144 | +1.856 | 11.79 | 1.41 |
| In2 | 1 | 0.739 0.623 0.060 | 13 | 11.113 | +1.887 | 11.65 | 1.41 |
| In3 | 1 | 0.053 0.399 0.431 | 13 | 11.144 | +1.856 | 11.79 | 1.41 |
| In4 | 1 | 0.239 0.123 0.060 | 13 | 11.111 | +1.889 | 11.66 | 1.41 |
| In5 | 1 | 0.305 0.818 0.929 | 13 | 11.144 | +1.856 | 11.79 | 1.41 |
| In6 | 1 | 0.994 0.708 0.561 | 13 | 11.111 | +1.889 | 11.62 | 1.41 |
| In7 | 1 | 0.805 0.318 0.929 | 13 | 11.145 | +1.855 | 11.79 | 1.41 |
| In8 | 1 | 0.495 0.208 0.562 | 13 | 11.110 | +1.890 | 11.65 | 1.41 |
| Ag1 | 1 | 0.176 0.805 0.193 | 19 | 18.919 | +0.081 | 18.38 | 1.64 |
| Ag2 | 1 | 0.675 0.243 0.193 | 19 | 18.907 | +0.093 | 18.27 | 1.63 |
| Ag3 | 1 | 0.147 0.110 0.247 | 19 | 18.961 | +0.039 | 19.16 | 1.66 |
| Ag4 | 1 | 0.703 0.941 0.139 | 19 | 18.768 | +0.232 | 19.81 | 1.68 |
| Ag5 | 1 | 0.422 0.888 0.694 | 19 | 18.948 | +0.052 | 18.47 | 1.64 |
| Ag6 | 1 | 0.922 0.323 0.693 | 19 | 18.891 | +0.109 | 17.97 | 1.62 |
| Ag7 | 1 | 0.893 0.012 0.748 | 19 | 18.958 | +0.042 | 18.94 | 1.65 |
| Ag8 | 1 | 0.949 0.020 0.641 | 19 | 18.765 | +0.235 | 19.66 | 1.67 |
| Hg1 | 1 | 0.650 0.587 0.244 | 20 | 20.108 | -0.108 | 23.01 | 1.76 |
| Hg2 | 1 | 0.621 0.919 0.303 | 20 | 20.321 | -0.321 | 28.28 | 1.89 |
| Hg3 | 1 | 0.201 0.457 0.142 | 20 | 19.844 | +0.156 | 23.22 | 1.77 |
| Hg4 | 1 | 0.121 0.422 0.307 | 20 | 20.319 | -0.319 | 28.24 | 1.89 |
| Hg5 | 1 | 0.395 0.526 0.745 | 20 | 20.099 | -0.099 | 22.63 | 1.75 |
| Hg6 | 1 | 0.367 0.839 0.804 | 20 | 20.340 | -0.340 | 27.84 | 1.88 |
| Hg7 | 1 | 0.447 0.544 0.643 | 20 | 19.845 | +0.155 | 23.10 | 1.77 |
| Hg8 | 1 | 0.868 0.339 0.804 | 20 | 20.300 | -0.300 | 27.80 | 1.88 |
| O1 | 1 | 0.039 0.729 0.458 | 6 | 7.343 | -1.343 | 14.43 | 1.51 |
| O2 | 1 | 0.254 0.793 0.030 | 6 | 7.370 | -1.370 | 14.47 | 1.51 |
| O3 | 1 | 0.725 0.953 0.086 | 6 | 7.256 | -1.256 | 13.12 | 1.46 |
| O4 | 1 | 0.070 0.069 0.401 | 6 | 7.385 | -1.385 | 14.80 | 1.52 |
| O5 | 1 | 0.537 0.229 0.458 | 6 | 7.343 | -1.343 | 14.44 | 1.51 |
| O6 | 1 | 0.755 0.293 0.030 | 6 | 7.368 | -1.368 | 14.48 | 1.51 |
| O7 | 1 | 0.225 0.453 0.086 | 6 | 7.239 | -1.239 | 13.21 | 1.47 |
| O8 | 1 | 0.570 0.570 0.401 | 6 | 7.384 | -1.384 | 14.75 | 1.52 |
| O9 | 1 | 0.791 0.649 0.956 | 6 | 7.344 | -1.344 | 14.46 | 1.51 |
| O10 | 1 | 0.510 0.878 0.532 | 6 | 7.371 | -1.371 | 14.44 | 1.51 |
| O11 | 1 | 0.981 0.038 0.587 | 6 | 7.255 | -1.255 | 13.07 | 1.46 |
| O12 | 1 | 0.821 0.989 0.899 | 6 | 7.384 | -1.384 | 14.68 | 1.52 |
| O13 | 1 | 0.290 0.149 0.956 | 6 | 7.344 | -1.344 | 14.48 | 1.51 |
| O14 | 1 | 0.012 0.378 0.532 | 6 | 7.369 | -1.369 | 14.45 | 1.51 |
| O15 | 1 | 0.480 0.538 0.587 | 6 | 7.240 | -1.240 | 13.12 | 1.46 |
| O16 | 1 | 0.321 0.488 0.899 | 6 | 7.384 | -1.384 | 14.70 | 1.52 |

For an error bar the charges were found again in r²SCAN with lighter settings: 500 eV, a 7×4×1 mesh, a grid of 48×80×576 points and no rVV10.

```
* Integrated atomic properties
# Integrable properties 1 to 4
# Id   cp   ncp   Name  Z   mult     Volume            Pop             Lap          electrons
  1    1    1      O    8   --   9.71962362E+01  9.35994678E+00 -1.36625372E-01  7.34309837E+00
  2    2    2      O    8   --   9.74360569E+01  9.32076733E+00 -2.71264516E-01  7.36887018E+00
  3    3    3      O    8   --   8.82532322E+01  9.24756523E+00 -2.85259051E-01  7.25579873E+00
  4    4    4      O    8   --   9.95468499E+01  9.36295779E+00  2.19940662E-02  7.38420332E+00
  5    5    5      O    8   --   9.72797417E+01  9.35622306E+00 -1.70003926E-01  7.34272283E+00
  6    6    6      O    8   --   9.75182871E+01  9.31758529E+00 -3.44773765E-01  7.36651837E+00
  7    7    7      O    8   --   8.88562569E+01  9.20729524E+00 -5.25221819E-01  7.23768229E+00
  8    8    8      O    8   --   9.92659692E+01  9.36327232E+00  1.26864170E-02  7.38312618E+00
  9    9    9      O    8   --   9.74344570E+01  9.38100827E+00  5.50814187E-02  7.34396688E+00
  10   10   10     O    8   --   9.72358399E+01  9.31977510E+00  5.82850805E-02  7.36986240E+00
  11   11   11     O    8   --   8.79263415E+01  9.34746637E+00 -2.58439598E-02  7.25631884E+00
  12   12   12     O    8   --   9.88432108E+01  9.41708029E+00 -3.92208408E-01  7.38306751E+00
  13   13   13     O    8   --   9.75318888E+01  9.45161176E+00  7.55374585E-02  7.34394942E+00
  14   14   14     O    8   --   9.73518802E+01  9.32052232E+00  1.27752384E-02  7.36791090E+00
  15   15   15     O    8   --   8.82511542E+01  9.25854933E+00 -4.80426655E-01  7.23984977E+00
  16   16   16     O    8   --   9.89583225E+01  9.42033357E+00 -1.01807275E+00  7.38373020E+00
  17   17   17     Na   11  --   5.26859624E+01  1.01631145E+01 -4.78175792E-04  6.14438732E+00
  18   18   18     Na   11  --   5.89001661E+01  1.02020945E+01 -7.15564866E-02  6.17904922E+00
  19   19   19     Na   11  --   5.26677570E+01  1.01816301E+01  1.85551004E-01  6.14450098E+00
  20   20   20     Na   11  --   5.96051983E+01  1.01148548E+01  1.17132858E-01  6.17764346E+00
  21   21   21     Na   11  --   5.28313700E+01  1.00578519E+01  1.06280026E-02  6.14414145E+00
  22   22   22     Na   11  --   5.84693348E+01  1.02166366E+01 -5.04784279E-02  6.17979045E+00
  23   23   23     Na   11  --   5.28065688E+01  1.00843047E+01  1.46580609E-01  6.14424706E+00
  24   24   24     Na   11  --   5.84653691E+01  1.02403173E+01  1.01275360E-03  6.17983674E+00
  25   25   25     Ag   47  --   1.23939639E+02  4.52715737E+01  1.57531486E-02  1.89201311E+01
  26   26   26     Ag   47  --   1.23224143E+02  4.52206979E+01 -5.00471726E-02  1.89088378E+01
  27   27   27     Ag   47  --   1.29119793E+02  4.53267352E+01 -4.43708035E-01  1.89528462E+01
  28   28   28     Ag   47  --   1.33827799E+02  4.58535829E+01  2.06192863E-01  1.87719557E+01
  29   29   29     Ag   47  --   1.24578967E+02  4.57412658E+01 -7.12360868E-01  1.89469569E+01
  30   30   30     Ag   47  --   1.21262056E+02  4.57403187E+01  9.15740796E-01  1.88926586E+01
  31   31   31     Ag   47  --   1.27789891E+02  4.61286783E+01 -9.63601198E-01  1.89555721E+01
  32   32   32     Ag   47  --   1.32776426E+02  4.51214695E+01  9.30134289E-02  1.87688238E+01
  33   33   33     In   49  --   8.00746804E+01  4.60023314E+01  1.81957763E-02  1.11468187E+01
  34   34   34     In   49  --   7.90700567E+01  4.51925439E+01 -6.96064374E-02  1.11148924E+01
  35   35   35     In   49  --   8.00813543E+01  4.59568193E+01  2.76021391E-02  1.11468860E+01
  36   36   36     In   49  --   7.91748661E+01  4.51753051E+01  3.89305390E-02  1.11135056E+01
  37   37   37     In   49  --   8.00807147E+01  4.54679257E+01  1.21726238E-01  1.11469853E+01
  38   38   38     In   49  --   7.88809517E+01  4.51838247E+01 -9.62843288E-02  1.11136795E+01
  39   39   39     In   49  --   8.00446047E+01  4.54644005E+01  1.15507308E-01  1.11469772E+01
  40   40   40     In   49  --   7.90664969E+01  4.50300578E+01  4.59289080E-02  1.11123120E+01
  41   41   41     Hg   80  --   1.55315799E+02  7.67959184E+01  2.65395105E-01  2.01075920E+01
  42   42   42     Hg   80  --   1.90727654E+02  7.35356727E+01  5.61889780E-01  2.03151372E+01
  43   43   43     Hg   80  --   1.56740207E+02  7.45120461E+01  5.86338820E-01  1.98383490E+01
  44   44   44     Hg   80  --   1.91344676E+02  7.95361330E+01 -3.80926589E-01  2.03346443E+01
  45   45   45     Hg   80  --   1.52695374E+02  9.84093247E+01 -1.70830056E-01  2.00959193E+01
  46   46   46     Hg   80  --   1.87734103E+02  7.95497325E+01  6.92600557E-01  2.03364422E+01
  47   47   47     Hg   80  --   1.55858048E+02  7.25155924E+01  1.32471909E+00  1.98367417E+01
  48   48   48     Hg   80  --   1.87998420E+02  7.65463813E+01  9.32778593E-01  2.03110625E+01
------------------------------------------------------------------------------------------------
  Sum                            5.00672417E+03  1.58999110E+03  1.45251589E-11  5.68000000E+02
```

critic2 took 8.9 s, reading the grids included, with 16 threads (AMD EPYC).

The error bar is the size of the change in each element's mean. It covers the settings, but neither the functional nor the choice of how to divide space.

| Element | First run (e) | Lighter settings (e) | ± |
| --- | --- | --- | --- |
| Na | +0.837 | +0.838 | 0.002 |
| In | +1.872 | +1.870 | 0.003 |
| Ag | +0.110 | +0.110 | 0.000 |
| Hg | -0.147 | -0.147 | 0.000 |
| O | -1.336 | -1.336 | 0.001 |

Hirshfeld's rule divides space otherwise. It shares the density at each point among the atoms in proportion to their free, neutral densities, and usually gives smaller charges. Here it was applied to the smooth valence density of the first run.

```
* Integrated atomic properties
# Integrable properties 1 to 4
# Id   cp   ncp   Name  Z   mult     Volume            Pop             Lap          electrons
  1    1    1      O    8   --   5.65388615E+01  8.41141421E+00 -2.45550144E+00  6.35673832E+00
  2    2    2      O    8   --   5.69832593E+01  8.42472401E+00 -2.40409498E+00  6.39412657E+00
  3    3    3      O    8   --   5.49452435E+01  8.35723376E+00 -2.21964337E+00  6.36451163E+00
  4    4    4      O    8   --   5.75685918E+01  8.40278121E+00 -2.41017401E+00  6.39703924E+00
  5    5    5      O    8   --   5.66096956E+01  8.45518741E+00 -2.45659144E+00  6.35698267E+00
  6    6    6      O    8   --   5.70731946E+01  8.41395910E+00 -2.40052754E+00  6.39347969E+00
  7    7    7      O    8   --   5.55982646E+01  8.37214096E+00 -2.23856008E+00  6.35948173E+00
  8    8    8      O    8   --   5.75382036E+01  8.40989146E+00 -2.41221343E+00  6.39663950E+00
  9    9    9      O    8   --   5.65690979E+01  8.35414307E+00 -2.45395167E+00  6.35690826E+00
  10   10   10     O    8   --   5.68650031E+01  8.38931110E+00 -2.40667587E+00  6.39425188E+00
  11   11   11     O    8   --   5.47578784E+01  8.37984544E+00 -2.22581269E+00  6.36359167E+00
  12   12   12     O    8   --   5.73886600E+01  8.39370258E+00 -2.40841003E+00  6.39640496E+00
  13   13   13     O    8   --   5.66586298E+01  8.34539031E+00 -2.45100806E+00  6.35767374E+00
  14   14   14     O    8   --   5.69615370E+01  8.39409785E+00 -2.40416502E+00  6.39406077E+00
  15   15   15     O    8   --   5.52179152E+01  8.39356457E+00 -2.24958155E+00  6.35848990E+00
  16   16   16     O    8   --   5.74257034E+01  8.39257949E+00 -2.40888477E+00  6.39717121E+00
  17   17   17     Na   11  --   8.78392015E+01  1.08488026E+01  1.63964074E+00  6.77404859E+00
  18   18   18     Na   11  --   1.05320735E+02  1.08442759E+01  1.43373507E+00  6.84947573E+00
  19   19   19     Na   11  --   8.78205915E+01  1.07980413E+01  1.63975216E+00  6.77426475E+00
  20   20   20     Na   11  --   1.06247840E+02  1.08433819E+01  1.43058197E+00  6.84722075E+00
  21   21   21     Na   11  --   8.81566214E+01  1.07301452E+01  1.64366988E+00  6.77360762E+00
  22   22   22     Na   11  --   1.03851415E+02  1.07958569E+01  1.43893976E+00  6.85171299E+00
  23   23   23     Na   11  --   8.81387011E+01  1.07228991E+01  1.64379714E+00  6.77385295E+00
  24   24   24     Na   11  --   1.03942438E+02  1.07794813E+01  1.43870374E+00  6.85326273E+00
  25   25   25     Ag   47  --   1.27667905E+02  4.53847351E+01  1.03334300E-01  1.90000311E+01
  26   26   26     Ag   47  --   1.27185360E+02  4.53421108E+01  1.05354481E-01  1.89939121E+01
  27   27   27     Ag   47  --   1.32078487E+02  4.57937974E+01  1.07760670E-01  1.90296178E+01
  28   28   28     Ag   47  --   1.39344450E+02  4.65097560E+01  3.30753760E-01  1.89079151E+01
  29   29   29     Ag   47  --   1.27209574E+02  4.54939582E+01  9.30982666E-02  1.90113520E+01
  30   30   30     Ag   47  --   1.25845203E+02  5.39908962E+01  1.08608582E-01  1.89900904E+01
  31   31   31     Ag   47  --   1.30529159E+02  4.58713173E+01  1.06958699E-01  1.90263242E+01
  32   32   32     Ag   47  --   1.38298302E+02  4.68290325E+01  3.30389815E-01  1.89064155E+01
  33   33   33     In   49  --   1.27047479E+02  4.84842569E+01  3.24419571E+00  1.24890510E+01
  34   34   34     In   49  --   1.30005807E+02  5.79081297E+01  3.49371326E+00  1.25262117E+01
  35   35   35     In   49  --   1.26996111E+02  4.87824805E+01  3.24341904E+00  1.24889693E+01
  36   36   36     In   49  --   1.30466642E+02  5.62764307E+01  3.49388861E+00  1.25237398E+01
  37   37   37     In   49  --   1.26925906E+02  4.67546087E+01  3.24184135E+00  1.24890885E+01
  38   38   38     In   49  --   1.29502089E+02  4.83112015E+01  3.51373434E+00  1.25262073E+01
  39   39   39     In   49  --   1.26894113E+02  4.67564337E+01  3.24250466E+00  1.24896697E+01
  40   40   40     In   49  --   1.30278745E+02  4.74693674E+01  3.51051545E+00  1.25235733E+01
  41   41   41     Hg   80  --   1.49610832E+02  7.65501222E+01 -1.83397416E-01  1.99787627E+01
  42   42   42     Hg   80  --   1.62795894E+02  7.67325108E+01 -5.80935177E-01  1.99869795E+01
  43   43   43     Hg   80  --   1.54922144E+02  7.80191716E+01  9.45121103E-02  1.98268878E+01
  44   44   44     Hg   80  --   1.63601241E+02  7.50991635E+01 -6.12463440E-01  1.99827100E+01
  45   45   45     Hg   80  --   1.47530073E+02  7.67075776E+01 -1.80732002E-01  1.99751567E+01
  46   46   46     Hg   80  --   1.60229979E+02  7.83527413E+01 -6.09349174E-01  1.99886651E+01
  47   47   47     Hg   80  --   1.54144646E+02  7.98590456E+01  9.69560806E-02  1.98291145E+01
  48   48   48     Hg   80  --   1.61596746E+02  7.78831303E+01 -5.97686500E-01  1.99745539E+01
------------------------------------------------------------------------------------------------
  Sum                            5.00672417E+03  1.61581483E+03 -8.96650976E-10  5.67999997E+02
```

critic2 took 35.3 s, reading the grids included, with 16 threads (Intel(R) Xeon(R) Processor).

| Element | Valence | Mean N | Hirshfeld charge (e) | Bader charge (e) |
| --- | --- | --- | --- | --- |
| Na | 7 | 6.812 | +0.188 | +0.837 |
| In | 13 | 12.507 | +0.493 | +1.872 |
| Ag | 19 | 18.983 | +0.017 | +0.110 |
| Hg | 20 | 19.943 | +0.057 | -0.147 |
| O | 6 | 6.377 | -0.377 | -1.336 |

The nominal charges are oxidation states that were assumed with the composition, and not calculated, so they need not be this structure's. Against them the mean Bader charges are Na +0.84 for +1 (84%), In +1.87 for +1 (187%), Ag +0.11 for +1 (11%), Hg -0.15 for +1 (the opposite sign) and O -1.34 for -2 (67%).

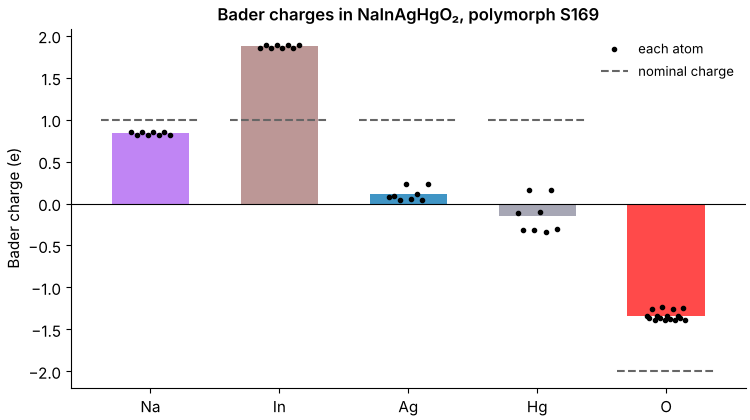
The Bader charge of each atom (dots) and each element's mean (bars), with the assumed nominal charges (dashed).

Neighbours are pairs with no third atom in the sphere that they span, and within 1.2 times either atom's nearest distance, with each distance scaled by the two covalent radii. A contact with under a fifth of the density of the densest one between the same elements is left out, as is one whose line dips twice. Along each pair's straight line the density of all electrons was interpolated, and its least value found. That lies close to the bond critical point of an unbent bond. It is low where closed shells touch, and higher where electrons are shared. Its place divides the distance into two radii.

| Pair | Distance (Å) | In the cell | Least density (e/Å³) | First radius (Å) | Second radius (Å) |
| --- | --- | --- | --- | --- | --- |
| In8–O11 | 2.141 | 1 | 0.553 | 1.09 | 1.05 |
| In4–O3 | 2.142 | 2 | 0.552 | 1.09 | 1.05 |
| In8–O11 | 2.143 | 1 | 0.551 | 1.09 | 1.05 |
| In6–O11 | 2.144 | 1 | 0.550 | 1.09 | 1.05 |
| In2–O3 | 2.145 | 1 | 0.549 | 1.09 | 1.05 |
| In8–O15 | 2.148 | 1 | 0.544 | 1.10 | 1.05 |
| In6–O15 | 2.151 | 2 | 0.542 | 1.10 | 1.05 |
| In2–O7 | 2.153 | 1 | 0.539 | 1.10 | 1.05 |
| In2–O7 | 2.154 | 1 | 0.538 | 1.10 | 1.06 |
| In4–O7 | 2.154 | 1 | 0.537 | 1.10 | 1.06 |
| In1–O1 | 2.172 | 1 | 0.521 | 1.11 | 1.06 |
| In5–O9 | 2.172 | 1 | 0.522 | 1.11 | 1.06 |
| In5–O9 | 2.173 | 1 | 0.521 | 1.11 | 1.06 |
| In3–O5 | 2.174 | 1 | 0.520 | 1.11 | 1.07 |
| In1–O1 | 2.175 | 1 | 0.518 | 1.11 | 1.07 |
| In3–O1 | 2.175 | 1 | 0.518 | 1.11 | 1.07 |
| In7–O13 | 2.175 | 1 | 0.519 | 1.11 | 1.07 |
| In7–O13 | 2.176 | 1 | 0.517 | 1.11 | 1.07 |
| In7–O9 | 2.176 | 1 | 0.518 | 1.11 | 1.07 |
| In1–O5 | 2.178 | 1 | 0.515 | 1.11 | 1.07 |
| In3–O5 | 2.180 | 1 | 0.513 | 1.11 | 1.07 |
| In5–O13 | 2.180 | 1 | 0.513 | 1.11 | 1.07 |
| In6–O10 | 2.217 | 1 | 0.473 | 1.13 | 1.09 |
| In6–O10 | 2.219 | 1 | 0.471 | 1.13 | 1.09 |
| In2–O2 | 2.220 | 1 | 0.471 | 1.13 | 1.09 |
| In2–O2 | 2.221 | 1 | 0.469 | 1.13 | 1.09 |
| In3–O8 | 2.221 | 1 | 0.469 | 1.13 | 1.09 |
| In6–O14 | 2.221 | 1 | 0.470 | 1.13 | 1.09 |
| In8–O14 | 2.222 | 1 | 0.468 | 1.13 | 1.09 |
| In1–O8 | 2.223 | 1 | 0.467 | 1.13 | 1.09 |
| In5–O12 | 2.223 | 2 | 0.467 | 1.13 | 1.09 |
| In7–O16 | 2.223 | 1 | 0.467 | 1.13 | 1.09 |
| In7–O12 | 2.223 | 1 | 0.467 | 1.13 | 1.09 |
| In1–O4 | 2.224 | 1 | 0.467 | 1.13 | 1.09 |
| In7–O16 | 2.224 | 1 | 0.466 | 1.13 | 1.09 |
| In8–O10 | 2.224 | 1 | 0.466 | 1.13 | 1.09 |
| In3–O4 | 2.225 | 1 | 0.466 | 1.13 | 1.09 |
| In4–O6 | 2.225 | 1 | 0.465 | 1.13 | 1.09 |
| In1–O4 | 2.226 | 1 | 0.464 | 1.14 | 1.09 |
| In2–O6 | 2.226 | 1 | 0.465 | 1.14 | 1.09 |
| In3–O8 | 2.226 | 1 | 0.464 | 1.14 | 1.09 |
| In4–O6 | 2.226 | 1 | 0.465 | 1.14 | 1.09 |
| In5–O16 | 2.226 | 1 | 0.464 | 1.14 | 1.09 |
| In4–O2 | 2.228 | 1 | 0.462 | 1.14 | 1.09 |
| In8–O14 | 2.229 | 1 | 0.462 | 1.14 | 1.09 |
| Ag8–O11 | 2.197 | 1 | 0.470 | 1.14 | 1.05 |
| Ag4–O3 | 2.206 | 1 | 0.460 | 1.15 | 1.06 |
| Hg7–O15 | 2.305 | 1 | 0.435 | 1.22 | 1.08 |
| Hg3–O7 | 2.317 | 1 | 0.424 | 1.23 | 1.09 |
| Ag6–Ag8 | 2.772 | 1 | 0.260 | 1.39 | 1.39 |
| Ag2–Ag4 | 2.793 | 1 | 0.252 | 1.40 | 1.40 |
| Ag5–Ag8 | 2.809 | 1 | 0.245 | 1.40 | 1.40 |
| Ag5–Ag8 | 2.811 | 1 | 0.244 | 1.41 | 1.41 |
| Ag6–Ag7 | 2.812 | 1 | 0.241 | 1.41 | 1.41 |
| Ag1–Ag4 | 2.821 | 1 | 0.239 | 1.41 | 1.41 |
| Ag1–Ag4 | 2.823 | 1 | 0.238 | 1.41 | 1.41 |
| Ag5–Ag7 | 2.836 | 1 | 0.231 | 1.42 | 1.42 |
| Ag5–Ag7 | 2.838 | 1 | 0.230 | 1.42 | 1.42 |
| Ag1–Ag3 | 2.849 | 1 | 0.224 | 1.42 | 1.42 |
| Ag2–Ag3 | 2.861 | 1 | 0.220 | 1.43 | 1.43 |
| Ag2–Ag3 | 2.866 | 1 | 0.218 | 1.43 | 1.43 |
| Ag5–Ag6 | 2.917 | 1 | 0.203 | 1.46 | 1.46 |
| Ag5–Ag6 | 2.919 | 1 | 0.203 | 1.46 | 1.46 |
| Ag1–Ag2 | 2.929 | 1 | 0.198 | 1.46 | 1.46 |
| Ag1–Ag2 | 2.930 | 1 | 0.197 | 1.47 | 1.47 |
| Ag1–Ag1 | 3.227 | 1 | 0.126 | 1.61 | 1.61 |
| Ag2–Ag2 | 3.227 | 1 | 0.124 | 1.61 | 1.61 |
| Ag3–Ag3 | 3.227 | 1 | 0.123 | 1.61 | 1.61 |
| Ag4–Ag4 | 3.227 | 1 | 0.116 | 1.61 | 1.61 |
| Ag5–Ag5 | 3.227 | 1 | 0.131 | 1.61 | 1.61 |
| Ag6–Ag6 | 3.227 | 1 | 0.121 | 1.61 | 1.61 |
| Ag7–Ag7 | 3.227 | 1 | 0.124 | 1.61 | 1.61 |
| Ag8–Ag8 | 3.227 | 1 | 0.116 | 1.61 | 1.61 |
| Ag5–Hg7 | 2.854 | 1 | 0.254 | 1.37 | 1.48 |
| Ag2–Hg3 | 2.862 | 1 | 0.247 | 1.37 | 1.49 |
| Ag6–Hg7 | 2.864 | 1 | 0.247 | 1.37 | 1.49 |
| Ag2–Hg3 | 2.866 | 1 | 0.246 | 1.38 | 1.49 |
| Ag1–Hg3 | 2.867 | 1 | 0.248 | 1.38 | 1.49 |
| Ag6–Hg7 | 2.868 | 1 | 0.245 | 1.38 | 1.49 |
| Ag2–Hg1 | 2.879 | 1 | 0.241 | 1.38 | 1.50 |
| Ag5–Hg5 | 2.879 | 1 | 0.240 | 1.38 | 1.50 |
| Ag1–Hg1 | 2.898 | 1 | 0.231 | 1.39 | 1.51 |
| Ag6–Hg5 | 2.904 | 2 | 0.229 | 1.39 | 1.51 |
| Ag1–Hg1 | 2.905 | 1 | 0.229 | 1.39 | 1.51 |
| Ag7–Hg6 | 2.971 | 1 | 0.202 | 1.46 | 1.52 |
| Ag3–Hg2 | 2.974 | 1 | 0.201 | 1.46 | 1.52 |
| Ag7–Hg6 | 2.983 | 1 | 0.198 | 1.46 | 1.52 |
| Ag3–Hg2 | 2.988 | 1 | 0.196 | 1.46 | 1.52 |
| Ag7–Hg8 | 2.990 | 1 | 0.193 | 1.47 | 1.52 |
| Ag3–Hg4 | 3.029 | 1 | 0.180 | 1.48 | 1.54 |
| Ag3–Hg1 | 3.112 | 1 | 0.164 | 1.49 | 1.62 |
| Ag8–Hg7 | 3.112 | 1 | 0.159 | 1.52 | 1.59 |
| Ag8–Hg7 | 3.115 | 1 | 0.159 | 1.53 | 1.59 |
| Ag3–Hg1 | 3.118 | 1 | 0.163 | 1.50 | 1.62 |
| Ag4–Hg3 | 3.146 | 1 | 0.150 | 1.54 | 1.60 |
| Ag4–Hg3 | 3.150 | 1 | 0.149 | 1.54 | 1.61 |
| Ag7–Hg5 | 3.164 | 1 | 0.153 | 1.52 | 1.65 |
| Ag7–Hg5 | 3.168 | 1 | 0.152 | 1.52 | 1.65 |
| Ag7–Hg5 | 3.291 | 1 | 0.125 | 1.58 | 1.71 |
| Ag7–Hg5 | 3.292 | 1 | 0.125 | 1.58 | 1.71 |
| Ag4–Hg3 | 3.309 | 1 | 0.116 | 1.62 | 1.69 |
| Ag4–Hg3 | 3.311 | 1 | 0.116 | 1.62 | 1.69 |
| Ag3–Hg1 | 3.344 | 1 | 0.117 | 1.61 | 1.74 |
| Ag8–Hg7 | 3.344 | 2 | 0.110 | 1.64 | 1.71 |
| Ag3–Hg1 | 3.347 | 1 | 0.116 | 1.61 | 1.74 |
| Hg5–Hg6 | 3.040 | 1 | 0.207 | 1.52 | 1.52 |
| Hg1–Hg2 | 3.091 | 1 | 0.188 | 1.55 | 1.55 |
| Hg5–Hg8 | 3.103 | 1 | 0.184 | 1.55 | 1.55 |
| Hg5–Hg8 | 3.120 | 1 | 0.178 | 1.56 | 1.56 |
| Hg1–Hg4 | 3.170 | 1 | 0.164 | 1.58 | 1.58 |
| Hg1–Hg4 | 3.183 | 1 | 0.160 | 1.59 | 1.59 |
| Hg2–Hg4 | 3.210 | 1 | 0.155 | 1.60 | 1.60 |
| Hg2–Hg4 | 3.213 | 1 | 0.154 | 1.61 | 1.61 |
| Hg6–Hg8 | 3.224 | 1 | 0.153 | 1.61 | 1.61 |
| Hg6–Hg8 | 3.225 | 1 | 0.153 | 1.61 | 1.61 |
| Hg1–Hg1 | 3.227 | 1 | 0.152 | 1.61 | 1.61 |
| Hg2–Hg2 | 3.227 | 1 | 0.152 | 1.61 | 1.61 |
| Hg3–Hg3 | 3.227 | 1 | 0.149 | 1.61 | 1.61 |
| Hg4–Hg4 | 3.227 | 1 | 0.151 | 1.61 | 1.61 |
| Hg5–Hg5 | 3.227 | 1 | 0.150 | 1.61 | 1.61 |
| Hg6–Hg6 | 3.227 | 1 | 0.154 | 1.61 | 1.61 |
| Hg6–Hg8 | 3.227 | 1 | 0.152 | 1.61 | 1.61 |
| Hg7–Hg7 | 3.227 | 1 | 0.147 | 1.61 | 1.61 |
| Hg8–Hg8 | 3.227 | 1 | 0.152 | 1.61 | 1.61 |
| Hg6–Hg8 | 3.228 | 1 | 0.152 | 1.61 | 1.61 |
| Hg2–Hg4 | 3.245 | 1 | 0.147 | 1.62 | 1.62 |
| Hg2–Hg4 | 3.251 | 1 | 0.146 | 1.63 | 1.63 |
| Na5–O6 | 2.340 | 1 | 0.144 | 1.05 | 1.29 |
| Na1–O14 | 2.343 | 1 | 0.144 | 1.05 | 1.29 |
| Na7–O2 | 2.343 | 1 | 0.144 | 1.05 | 1.29 |
| Na3–O14 | 2.346 | 1 | 0.142 | 1.06 | 1.29 |
| Na3–O10 | 2.346 | 1 | 0.143 | 1.06 | 1.29 |
| Na1–O10 | 2.348 | 1 | 0.142 | 1.06 | 1.29 |
| Na6–O12 | 2.350 | 1 | 0.142 | 1.06 | 1.29 |
| Na8–O16 | 2.351 | 1 | 0.142 | 1.06 | 1.29 |
| Na6–O12 | 2.352 | 1 | 0.141 | 1.06 | 1.29 |
| Na8–O16 | 2.352 | 1 | 0.141 | 1.06 | 1.29 |
| Na7–O6 | 2.355 | 1 | 0.140 | 1.06 | 1.30 |
| Na8–O12 | 2.355 | 1 | 0.140 | 1.06 | 1.30 |
| Na2–O4 | 2.356 | 1 | 0.140 | 1.06 | 1.30 |
| Na6–O16 | 2.356 | 1 | 0.140 | 1.06 | 1.30 |
| Na5–O2 | 2.357 | 1 | 0.139 | 1.06 | 1.30 |
| Na4–O8 | 2.358 | 1 | 0.139 | 1.06 | 1.30 |
| Na4–O4 | 2.358 | 1 | 0.139 | 1.06 | 1.30 |
| Na2–O4 | 2.360 | 1 | 0.139 | 1.06 | 1.30 |
| Na2–O8 | 2.361 | 1 | 0.138 | 1.06 | 1.30 |
| Na5–O2 | 2.364 | 1 | 0.137 | 1.06 | 1.30 |
| Na7–O6 | 2.364 | 1 | 0.137 | 1.06 | 1.30 |
| Na1–O10 | 2.366 | 1 | 0.136 | 1.06 | 1.30 |
| Na4–O8 | 2.366 | 1 | 0.137 | 1.06 | 1.30 |
| Na3–O14 | 2.368 | 1 | 0.136 | 1.07 | 1.30 |
| Na7–O13 | 2.419 | 1 | 0.117 | 1.09 | 1.33 |
| Na5–O9 | 2.428 | 1 | 0.115 | 1.09 | 1.34 |
| Na3–O5 | 2.433 | 1 | 0.113 | 1.09 | 1.34 |
| Na1–O1 | 2.440 | 1 | 0.111 | 1.10 | 1.34 |
| Na1–O5 | 2.454 | 1 | 0.108 | 1.10 | 1.35 |
| Na3–O1 | 2.456 | 1 | 0.107 | 1.11 | 1.35 |
| Na5–O13 | 2.478 | 1 | 0.102 | 1.12 | 1.36 |
| Na7–O9 | 2.482 | 1 | 0.101 | 1.12 | 1.37 |
| Na5–O13 | 2.486 | 1 | 0.100 | 1.12 | 1.37 |
| Na1–O5 | 2.487 | 1 | 0.100 | 1.12 | 1.37 |
| Na3–O1 | 2.487 | 1 | 0.100 | 1.12 | 1.37 |
| Na7–O9 | 2.487 | 1 | 0.100 | 1.12 | 1.37 |
| Na4–Hg4 | 3.040 | 1 | 0.079 | 1.19 | 1.85 |
| Na8–Hg8 | 3.078 | 1 | 0.074 | 1.20 | 1.88 |
| Na2–Hg4 | 3.079 | 2 | 0.075 | 1.20 | 1.88 |
| Na6–Hg6 | 3.084 | 1 | 0.076 | 1.20 | 1.88 |
| Na6–Hg8 | 3.096 | 1 | 0.073 | 1.21 | 1.89 |
| Na8–Hg6 | 3.105 | 1 | 0.074 | 1.18 | 1.93 |
| Na6–Hg8 | 3.106 | 1 | 0.072 | 1.21 | 1.89 |
| Na8–Hg6 | 3.118 | 1 | 0.072 | 1.18 | 1.93 |
| Na2–Hg2 | 3.181 | 1 | 0.065 | 1.21 | 1.97 |
| Na4–Hg2 | 3.190 | 1 | 0.064 | 1.21 | 1.98 |
| Na4–Hg2 | 3.197 | 1 | 0.064 | 1.21 | 1.98 |
| Na3–In6 | 3.229 | 1 | 0.063 | 1.26 | 1.97 |
| Na1–In8 | 3.230 | 1 | 0.063 | 1.26 | 1.97 |
| Na1–Na3 | 3.223 | 1 | 0.035 | 1.61 | 1.61 |
| Na2–Na4 | 3.223 | 1 | 0.035 | 1.61 | 1.61 |
| Na2–Na4 | 3.224 | 1 | 0.035 | 1.61 | 1.61 |
| Na6–Na8 | 3.224 | 2 | 0.037 | 1.61 | 1.61 |
| Na5–Na7 | 3.225 | 2 | 0.036 | 1.61 | 1.61 |
| Na1–Na3 | 3.226 | 1 | 0.037 | 1.61 | 1.61 |
| Na5–Na7 | 3.226 | 1 | 0.036 | 1.61 | 1.61 |
| Na6–Na8 | 3.226 | 1 | 0.036 | 1.61 | 1.61 |
| Na1–Na1 | 3.227 | 1 | 0.035 | 1.61 | 1.61 |
| Na1–Na3 | 3.227 | 1 | 0.037 | 1.61 | 1.61 |
| Na2–Na4 | 3.227 | 1 | 0.036 | 1.61 | 1.61 |
| Na2–Na2 | 3.227 | 1 | 0.036 | 1.61 | 1.61 |
| Na3–Na3 | 3.227 | 1 | 0.035 | 1.61 | 1.61 |
| Na4–Na4 | 3.227 | 1 | 0.035 | 1.61 | 1.61 |
| Na5–Na5 | 3.227 | 1 | 0.034 | 1.61 | 1.61 |
| Na6–Na6 | 3.227 | 1 | 0.036 | 1.61 | 1.61 |
| Na7–Na7 | 3.227 | 1 | 0.034 | 1.61 | 1.61 |
| Na8–Na8 | 3.227 | 1 | 0.036 | 1.61 | 1.61 |
| Na1–Na3 | 3.228 | 1 | 0.035 | 1.61 | 1.61 |
| Na5–Na7 | 3.228 | 1 | 0.037 | 1.61 | 1.61 |
| Na6–Na8 | 3.229 | 1 | 0.036 | 1.61 | 1.61 |
| Na2–Na4 | 3.230 | 1 | 0.036 | 1.61 | 1.61 |

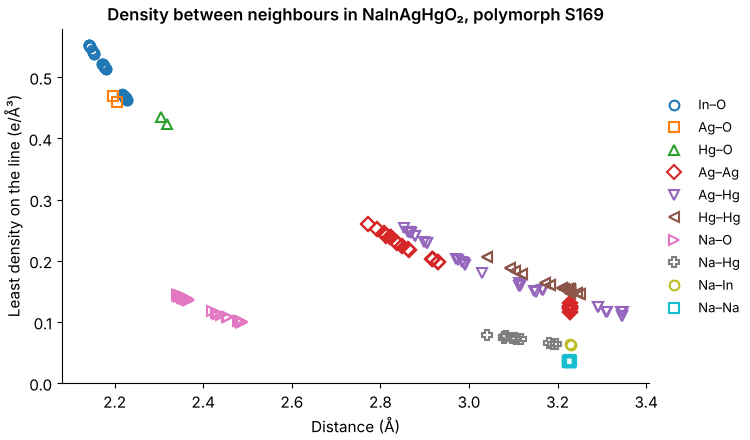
The least electron density on the straight line between each pair of neighbours, against their distance.

This is the density in e/Å³ along the densest contact of each pair of elements, against the share of the way from the first atom to the second.

| Share | In–O, 2.14 Å | Ag–O, 2.20 Å | Hg–O, 2.30 Å | Ag–Ag, 2.77 Å | Ag–Hg, 2.85 Å | Hg–Hg, 3.04 Å | Na–O, 2.34 Å | Na–Hg, 3.04 Å | Na–In, 3.23 Å | Na–Na, 3.23 Å |
| --- | --- | --- | --- | --- | --- | --- | --- | --- | --- | --- |
| 0.15 | 28.1 | 23.6 | 42.5 | 15.9 | 15.2 | 17 | 11.1 | 4.97 | 3.97 | 3.98 |
| 0.20 | 18.3 | 14.8 | 16.7 | 8.26 | 7.55 | 6.93 | 4.52 | 1.5 | 1.11 | 1.12 |
| 0.25 | 9.92 | 8.6 | 8.5 | 3.53 | 3.11 | 2.77 | 1.79 | 0.475 | 0.334 | 0.332 |
| 0.30 | 4.72 | 4.32 | 4.16 | 1.52 | 1.31 | 1.2 | 0.73 | 0.174 | 0.123 | 0.114 |
| 0.35 | 2.23 | 2.11 | 2.05 | 0.73 | 0.625 | 0.594 | 0.323 | 0.0909 | 0.0698 | 0.0549 |
| 0.40 | 1.14 | 1.09 | 1.08 | 0.414 | 0.359 | 0.342 | 0.177 | 0.0802 | 0.0635 | 0.0406 |
| 0.45 | 0.696 | 0.641 | 0.64 | 0.292 | 0.267 | 0.237 | 0.144 | 0.099 | 0.0711 | 0.0376 |
| 0.50 | 0.558 | 0.483 | 0.463 | 0.26 | 0.258 | 0.207 | 0.174 | 0.14 | 0.0862 | 0.0372 |
| 0.55 | 0.59 | 0.491 | 0.442 | 0.294 | 0.316 | 0.233 | 0.257 | 0.212 | 0.111 | 0.0377 |
| 0.60 | 0.756 | 0.631 | 0.543 | 0.419 | 0.469 | 0.334 | 0.408 | 0.343 | 0.156 | 0.0407 |
| 0.65 | 1.1 | 0.935 | 0.791 | 0.737 | 0.815 | 0.584 | 0.68 | 0.612 | 0.263 | 0.055 |
| 0.70 | 1.69 | 1.49 | 1.28 | 1.53 | 1.62 | 1.19 | 1.17 | 1.22 | 0.558 | 0.115 |
| 0.75 | 2.65 | 2.42 | 2.13 | 3.55 | 3.66 | 2.76 | 2.02 | 2.77 | 1.49 | 0.332 |
| 0.80 | 4.12 | 3.88 | 3.53 | 8.29 | 8.66 | 6.94 | 3.43 | 6.9 | 4.58 | 1.12 |
| 0.85 | 6.06 | 5.87 | 5.53 | 15.9 | 20.3 | 17 | 5.46 | 17 | 13.5 | 3.98 |

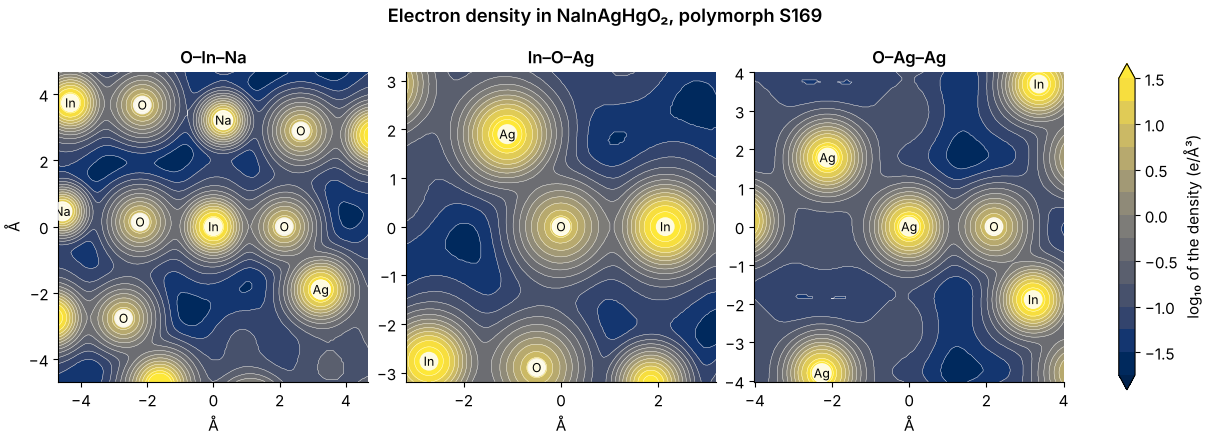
The density of all electrons in planes through O–In–Na, In–O–Ag and O–Ag–Ag, with contours a quarter of a decade apart. Atoms within 0.35 Å of a plane are labelled.

The electron localisation function, ELF, is near 1 where electrons pair, 0.5 in a uniform gas, and near 0 between closed shells. It was found from the smooth valence orbitals on a grid of 20×36×250 points, so it is only qualitative near a nucleus, and means nothing inside the cores. These are its values along the same lines.

| Share | In–O | Ag–O | Hg–O | Ag–Ag | Ag–Hg | Hg–Hg | Na–O | Na–Hg | Na–In | Na–Na |
| --- | --- | --- | --- | --- | --- | --- | --- | --- | --- | --- |
| 0.25 | 0.06 | 0.62 | 0.60 | 0.55 | 0.54 | 0.49 | 0.33 | 0.27 | 0.19 | 0.22 |
| 0.30 | 0.13 | 0.56 | 0.54 | 0.42 | 0.39 | 0.40 | 0.28 | 0.07 | 0.03 | 0.04 |
| 0.35 | 0.20 | 0.43 | 0.43 | 0.28 | 0.25 | 0.32 | 0.12 | 0.02 | 0.01 | 0.01 |
| 0.40 | 0.20 | 0.27 | 0.31 | 0.20 | 0.17 | 0.26 | 0.03 | 0.06 | 0.02 | 0.01 |
| 0.45 | 0.16 | 0.14 | 0.19 | 0.17 | 0.15 | 0.21 | 0.03 | 0.21 | 0.04 | 0.02 |
| 0.50 | 0.16 | 0.10 | 0.13 | 0.16 | 0.19 | 0.17 | 0.14 | 0.37 | 0.06 | 0.02 |
| 0.55 | 0.30 | 0.21 | 0.18 | 0.18 | 0.26 | 0.19 | 0.43 | 0.40 | 0.08 | 0.02 |
| 0.60 | 0.57 | 0.47 | 0.40 | 0.21 | 0.31 | 0.24 | 0.67 | 0.38 | 0.09 | 0.01 |
| 0.65 | 0.77 | 0.71 | 0.66 | 0.28 | 0.36 | 0.31 | 0.78 | 0.37 | 0.12 | 0.01 |
| 0.70 | 0.84 | 0.84 | 0.81 | 0.42 | 0.43 | 0.40 | 0.83 | 0.41 | 0.20 | 0.04 |
| 0.75 | 0.84 | 0.85 | 0.85 | 0.55 | 0.52 | 0.50 | 0.84 | 0.49 | 0.23 | 0.22 |

| Pair | Mean ELF where the density is least |
| --- | --- |
| In–O | 0.17 |
| Ag–O | 0.13 |
| Hg–O | 0.14 |
| Ag–Ag | 0.15 |
| Ag–Hg | 0.14 |
| Hg–Hg | 0.14 |
| Na–O | 0.03 |
| Na–Hg | 0.04 |
| Na–In | 0.02 |
| Na–Na | 0.03 |

Its maxima above 0.6 that lie over 0.45 Å from every nucleus mark bonding pairs, lone pairs, or the closed outer shell of an anion or a cation. One this close to a heavy atom can lie inside its core. In a void with almost no density the function is unreliable. Those over 0.5 Å beyond the nearest atom's covalent radius aren't listed. This is the highest beside each site.

| Nearest site | ELF | Fractional position | Distance (Å) | Next nearest | Its distance (Å) |
| --- | --- | --- | --- | --- | --- |
| O1 | 0.87 | 0.050 0.722 0.472 | 0.58 | Na3 | 2.10 |
| O5 | 0.87 | 0.550 0.222 0.472 | 0.58 | Na1 | 2.10 |
| O13 | 0.87 | 0.300 0.139 0.972 | 0.65 | Na5 | 2.06 |
| O9 | 0.87 | 0.800 0.639 0.972 | 0.66 | Na7 | 2.06 |
| O2 | 0.86 | 0.250 0.778 0.016 | 0.60 | Na7 | 1.95 |
| O6 | 0.86 | 0.750 0.306 0.016 | 0.59 | Na7 | 2.00 |
| O12 | 0.86 | 0.850 0.000 0.884 | 0.64 | Na6 | 1.95 |
| O14 | 0.86 | 0.000 0.389 0.516 | 0.66 | Na3 | 1.96 |
| O16 | 0.86 | 0.350 0.500 0.884 | 0.64 | Na8 | 1.95 |
| O10 | 0.86 | 0.500 0.889 0.516 | 0.66 | Na1 | 1.97 |
| O8 | 0.86 | 0.600 0.611 0.388 | 0.59 | Na4 | 1.93 |
| O4 | 0.86 | 0.100 0.111 0.388 | 0.59 | Na2 | 1.92 |
| O15 | 0.85 | 0.650 0.583 0.588 | 0.60 | In6 | 1.67 |
| O7 | 0.85 | 0.100 0.528 0.084 | 0.59 | In2 | 1.65 |
| O3 | 0.85 | 0.700 0.944 0.100 | 0.60 | Ag4 | 1.62 |
| O11 | 0.85 | 0.150 0.083 0.584 | 0.61 | In8 | 1.57 |
| Ag4 | 0.62 | 0.650 0.917 0.128 | 0.52 | O3 | 1.76 |
| Ag8 | 0.62 | 0.000 0.083 0.632 | 0.52 | O11 | 1.87 |
| Ag2 | 0.62 | 0.800 0.194 0.188 | 0.52 | Ag1 | 2.50 |
| Ag1 | 0.62 | 0.050 0.833 0.200 | 0.52 | Ag3 | 2.54 |
| Ag3 | 0.62 | 0.000 0.139 0.252 | 0.53 | Hg2 | 2.67 |
| Ag6 | 0.62 | 0.900 0.417 0.692 | 0.53 | Hg7 | 2.61 |
| Ag7 | 0.62 | 0.000 0.083 0.748 | 0.53 | Ag6 | 2.63 |
| Ag5 | 0.62 | 0.400 0.806 0.688 | 0.53 | Hg7 | 2.37 |
| Hg7 | 0.61 | 0.450 0.528 0.632 | 0.48 | O15 | 1.83 |
| Hg3 | 0.60 | 0.150 0.444 0.132 | 0.47 | O7 | 1.90 |

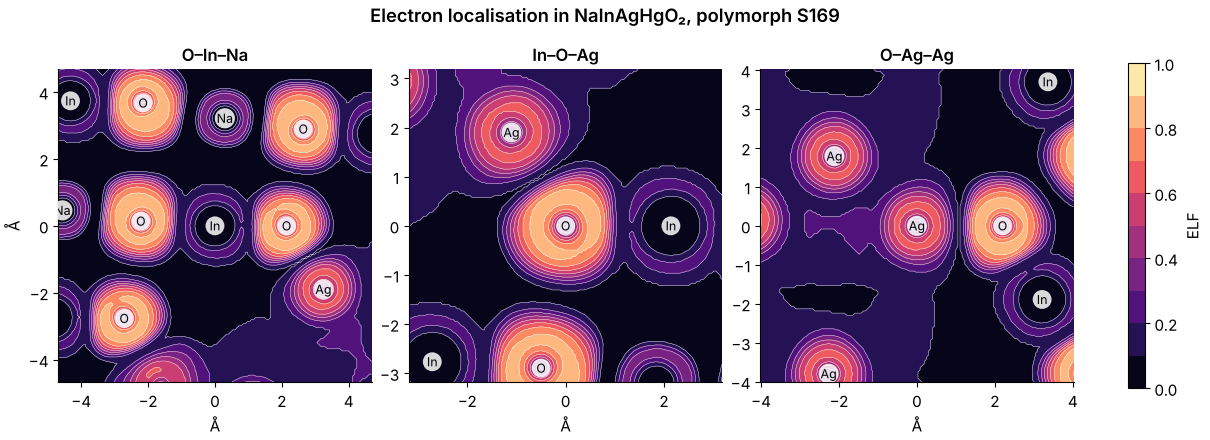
The electron localisation function of the valence electrons in planes through O–In–Na, In–O–Ag and O–Ag–Ag. Atoms within 0.35 Å of a plane are labelled, and values inside their cores mean nothing. Any specks or ragged edges where the density is low are numerical noise.

VASP averages an electron's electrostatic energy in the smooth density over a small sphere round each nucleus. Between atoms of one element, a lower energy tends to bind the core electrons more tightly. It isn't a core level, which also feels exchange and correlation, and the true shape of the atom's own shells inside its sphere. So calculated core levels can split by more or less. These are VASP's values in eV, with the atoms in order of atomic number.

```
 average (electrostatic) potential at core
       1-119.0220       2-117.9393       3-118.2968       4-119.0974       5-119.0201
       6-117.9536       7-118.3554       8-119.0863       9-118.9590      10-117.9596
      11-118.3159      12-119.0230      13-118.9483      14-117.9643      15-118.3631
      16-119.0139      17 -47.7742      18 -48.9600      19 -47.7727      20 -48.9900
      21 -47.7398      22 -48.8679      23 -47.7379      24 -48.8469      25 -94.2921
      26 -94.3400      27 -94.2509      28 -93.7902      29 -94.1743      30 -94.2705
      31 -94.2345      32 -93.7608      33 -78.6699      34 -77.5456      35 -78.6712
      36 -77.5351      37 -78.5996      38 -77.5514      39 -78.5956      40 -77.5408
      41 -95.6506      42 -95.6227      43 -95.4060      44 -95.6370      45 -95.6222
      46 -95.6321      47 -95.3377      48 -95.6568
```

| Site | Energy at the core (eV) | Below the element's mean (eV) | Madelung potential of the Bader charges (V) | Of the nominal charges (V) |
| --- | --- | --- | --- | --- |
| Na1 | -47.774 | -0.56 | -9.98 | -114.88 |
| Na2 | -48.960 | +0.62 | -3.87 | -5.08 |
| Na3 | -47.773 | -0.56 | -9.98 | -114.89 |
| Na4 | -48.990 | +0.65 | -3.88 | -5.00 |
| Na5 | -47.740 | -0.60 | -10.02 | -114.32 |
| Na6 | -48.868 | +0.53 | -4.04 | -5.09 |
| Na7 | -47.738 | -0.60 | -10.02 | -114.32 |
| Na8 | -48.847 | +0.51 | -4.07 | -5.19 |
| In1 | -78.670 | +0.58 | -16.13 | -91.42 |
| In2 | -77.546 | -0.54 | -21.83 | -94.07 |
| In3 | -78.671 | +0.58 | -16.12 | -91.34 |
| In4 | -77.535 | -0.55 | -21.86 | -94.00 |
| In5 | -78.600 | +0.51 | -16.23 | -90.85 |
| In6 | -77.551 | -0.54 | -21.88 | -94.77 |
| In7 | -78.596 | +0.51 | -16.23 | -90.89 |
| In8 | -77.541 | -0.55 | -21.90 | -94.61 |
| Ag1 | -94.292 | +0.15 | -1.41 | +82.75 |
| Ag2 | -94.340 | +0.20 | -1.45 | +82.65 |
| Ag3 | -94.251 | +0.11 | -2.35 | +101.47 |
| Ag4 | -93.790 | -0.35 | -5.12 | +18.97 |
| Ag5 | -94.174 | +0.04 | -1.18 | +81.40 |
| Ag6 | -94.270 | +0.13 | -1.69 | +80.70 |
| Ag7 | -94.234 | +0.10 | -2.35 | +99.67 |
| Ag8 | -93.761 | -0.38 | -5.21 | +17.94 |
| Hg1 | -95.651 | +0.08 | -1.33 | +101.14 |
| Hg2 | -95.623 | +0.05 | +2.04 | +74.95 |
| Hg3 | -95.406 | -0.16 | -4.34 | +23.53 |
| Hg4 | -95.637 | +0.07 | +2.35 | +71.63 |
| Hg5 | -95.622 | +0.05 | -1.36 | +99.31 |
| Hg6 | -95.632 | +0.06 | +2.37 | +72.24 |
| Hg7 | -95.338 | -0.23 | -4.40 | +22.02 |
| Hg8 | -95.657 | +0.09 | +2.10 | +71.84 |
| O1 | -119.022 | +0.44 | +17.38 | -74.86 |
| O2 | -117.939 | -0.64 | +14.39 | -77.04 |
| O3 | -118.297 | -0.29 | +11.10 | -32.86 |
| O4 | -119.097 | +0.52 | +19.94 | -25.38 |
| O5 | -119.020 | +0.44 | +17.36 | -74.90 |
| O6 | -117.954 | -0.63 | +14.37 | -77.09 |
| O7 | -118.355 | -0.23 | +10.72 | -32.54 |
| O8 | -119.086 | +0.50 | +19.91 | -25.44 |
| O9 | -118.959 | +0.38 | +17.31 | -74.29 |
| O10 | -117.960 | -0.62 | +14.42 | -77.61 |
| O11 | -118.316 | -0.27 | +11.09 | -33.44 |
| O12 | -119.023 | +0.44 | +19.82 | -24.91 |
| O13 | -118.948 | +0.37 | +17.28 | -74.40 |
| O14 | -117.964 | -0.62 | +14.40 | -77.65 |
| O15 | -118.363 | -0.22 | +10.75 | -33.41 |
| O16 | -119.014 | +0.43 | +19.80 | -24.94 |

The Madelung potentials are Ewald sums over point charges at the other nuclei. A higher one binds electrons more tightly, but it leaves out the atom's own charge and the shapes of its neighbours, so it need not follow small shifts. Their energy, E = ½ Σ qV, is -7.04 eV per atom with the Bader charges and 16.28 with the nominal ones.

## Thermal expansion and heat capacity of polymorph S169

The phonons here are calculated in the learned interatomic potential that was used for the structure search.

A harmonic crystal doesn't expand. A real one does because its frequencies change with strain, so that straining it can lower the phonons' free energy at the cost of some elastic energy. Two routes are taken. The first expands to first order about the static structure, which gives every direction. The second finds the least of the free energy over several volumes, which also gives the bulk modulus against temperature, but it keeps the static shape of the cell at each volume. Neither includes the change of frequency that the phonons' own amplitudes bring.

### Polymorph S169

The structure (P1, 48 atoms) was taken from DFT and relaxed again in the learned potential, since phonons need a structure at rest in the forces that are used. Its volume went from 15.457 to 15.342 Å³ per atom, a change of −0.7%, and the furthest that an atom moved within the cell was 0.128 Å. The conventional cell is then a = 3.200, b = 5.546 and c = 41.537 Å, with α = 91.3°, β = 92.2° and γ = 90.0°.

The force constants come from moving each of the 48 atoms of the primitive cell by ±0.02 Å along three axes, in a supercell of 3216 atoms whose shortest repeat is 36.1 Å. On a mesh of 20×12×2 wave vectors, which avoids Γ, the frequencies reach 17.72 THz and average 6.81 THz. The lowest is 0.22 THz, so none is imaginary.

The mesh's modes are spread as follows, per atom of the crystal. Each mode is divided among the elements by their shares of its kinetic energy.

| Frequency (THz) | All | O | Na | Ag | In | Hg |
| --- | --- | --- | --- | --- | --- | --- |
| 0.00 to 0.59 | 0.0431 | 0.0002 | 0.0002 | 0.0153 | 0.0008 | 0.0266 |
| 0.59 to 1.18 | 0.2299 | 0.0009 | 0.0008 | 0.0749 | 0.0033 | 0.1500 |
| 1.18 to 1.77 | 0.2506 | 0.0022 | 0.0017 | 0.0749 | 0.0090 | 0.1627 |
| 1.77 to 2.36 | 0.1735 | 0.0036 | 0.0024 | 0.0677 | 0.0160 | 0.0838 |
| 2.36 to 2.95 | 0.1725 | 0.0063 | 0.0042 | 0.0893 | 0.0322 | 0.0405 |
| 2.95 to 3.55 | 0.1437 | 0.0082 | 0.0064 | 0.0438 | 0.0705 | 0.0148 |
| 3.55 to 4.14 | 0.1726 | 0.0078 | 0.0125 | 0.0530 | 0.0859 | 0.0134 |
| 4.14 to 4.73 | 0.1595 | 0.0055 | 0.0480 | 0.0535 | 0.0475 | 0.0050 |
| 4.73 to 5.32 | 0.1373 | 0.0046 | 0.0777 | 0.0177 | 0.0364 | 0.0009 |
| 5.32 to 5.91 | 0.1352 | 0.0051 | 0.0831 | 0.0060 | 0.0400 | 0.0011 |
| 5.91 to 6.50 | 0.0878 | 0.0027 | 0.0589 | 0.0016 | 0.0241 | 0.0004 |
| 6.50 to 7.09 | 0.1237 | 0.0037 | 0.0930 | 0.0007 | 0.0259 | 0.0003 |
| 7.09 to 7.68 | 0.1169 | 0.0047 | 0.0762 | 0.0003 | 0.0356 | 0.0001 |
| 7.68 to 8.27 | 0.0490 | 0.0030 | 0.0252 | 0.0003 | 0.0205 | 0.0001 |
| 8.27 to 8.86 | 0.0045 | 0.0003 | 0.0020 | 0.0000 | 0.0021 | 0.0000 |
| 9.45 to 10.04 | 0.0306 | 0.0284 | 0.0008 | 0.0000 | 0.0014 | 0.0000 |
| 10.04 to 10.64 | 0.0922 | 0.0877 | 0.0019 | 0.0000 | 0.0025 | 0.0000 |
| 10.64 to 11.23 | 0.1273 | 0.1194 | 0.0010 | 0.0000 | 0.0068 | 0.0000 |
| 11.23 to 11.82 | 0.1129 | 0.1054 | 0.0006 | 0.0001 | 0.0068 | 0.0000 |
| 11.82 to 12.41 | 0.0818 | 0.0752 | 0.0003 | 0.0000 | 0.0062 | 0.0000 |
| 12.41 to 13.00 | 0.0898 | 0.0827 | 0.0003 | 0.0000 | 0.0068 | 0.0000 |
| 13.00 to 13.59 | 0.0839 | 0.0772 | 0.0004 | 0.0000 | 0.0063 | 0.0000 |
| 13.59 to 14.18 | 0.0559 | 0.0526 | 0.0001 | 0.0000 | 0.0032 | 0.0000 |
| 14.18 to 14.77 | 0.0814 | 0.0787 | 0.0002 | 0.0000 | 0.0024 | 0.0000 |
| 14.77 to 15.36 | 0.0715 | 0.0686 | 0.0003 | 0.0001 | 0.0025 | 0.0000 |
| 15.36 to 15.95 | 0.0552 | 0.0541 | 0.0002 | 0.0001 | 0.0008 | 0.0000 |
| 15.95 to 16.54 | 0.0871 | 0.0829 | 0.0010 | 0.0001 | 0.0031 | 0.0000 |
| 16.54 to 17.13 | 0.0193 | 0.0181 | 0.0002 | 0.0001 | 0.0008 | 0.0000 |
| 17.13 to 17.73 | 0.0111 | 0.0102 | 0.0001 | 0.0001 | 0.0006 | 0.0000 |

#### Heat capacity and entropy

With x = hν/kT, a mode adds k·x²eˣ/(eˣ − 1)² to the heat capacity, k[x/(eˣ − 1) − ln(1 − e⁻ˣ)] to the entropy, and hν/2 + kT ln(1 − e⁻ˣ) to the free energy. These are averaged over the mesh, and given per atom. The mean square frequency is 70.20 THz², which corresponds to a Debye temperature of (h/k)·√(5⟨ν²⟩/3) = 519 K.

| T (K) | Free energy (meV) | Energy (meV) | Entropy (k) | Cv (k) | Cv (J/(g K)) |
| --- | --- | --- | --- | --- | --- |
| 0 | 42.22 | 42.22 | 0.0000 | 0.0000 | 0.0000 |
| 30 | 41.89 | 42.83 | 0.3646 | 0.5626 | 0.0587 |
| 40 | 41.49 | 43.40 | 0.5541 | 0.7611 | 0.0794 |
| 50 | 40.93 | 44.14 | 0.7434 | 0.9389 | 0.0979 |
| 75 | 38.84 | 46.57 | 1.1967 | 1.3052 | 0.1361 |
| 100 | 35.80 | 49.70 | 1.6131 | 1.5934 | 0.1662 |
| 125 | 31.91 | 53.40 | 1.9949 | 1.8304 | 0.1909 |
| 150 | 27.23 | 57.56 | 2.3465 | 2.0260 | 0.2113 |
| 200 | 15.74 | 66.96 | 2.9719 | 2.3150 | 0.2415 |
| 250 | 1.74 | 77.37 | 3.5102 | 2.5039 | 0.2612 |
| 300 | −14.41 | 88.44 | 3.9786 | 2.6290 | 0.2742 |
| 350 | −32.46 | 99.96 | 4.3906 | 2.7142 | 0.2831 |
| 400 | −52.18 | 111.80 | 4.7572 | 2.7741 | 0.2894 |
| 450 | −73.40 | 123.85 | 5.0866 | 2.8174 | 0.2939 |
| 500 | −95.97 | 136.06 | 5.3852 | 2.8497 | 0.2972 |
| 600 | −144.70 | 160.82 | 5.9089 | 2.8933 | 0.3018 |
| 700 | −197.59 | 185.88 | 6.3571 | 2.9206 | 0.3046 |
| 800 | −254.10 | 211.13 | 6.7484 | 2.9387 | 0.3065 |
| 900 | −313.77 | 236.51 | 7.0953 | 2.9512 | 0.3078 |
| 1000 | −376.28 | 261.98 | 7.4067 | 2.9603 | 0.3088 |

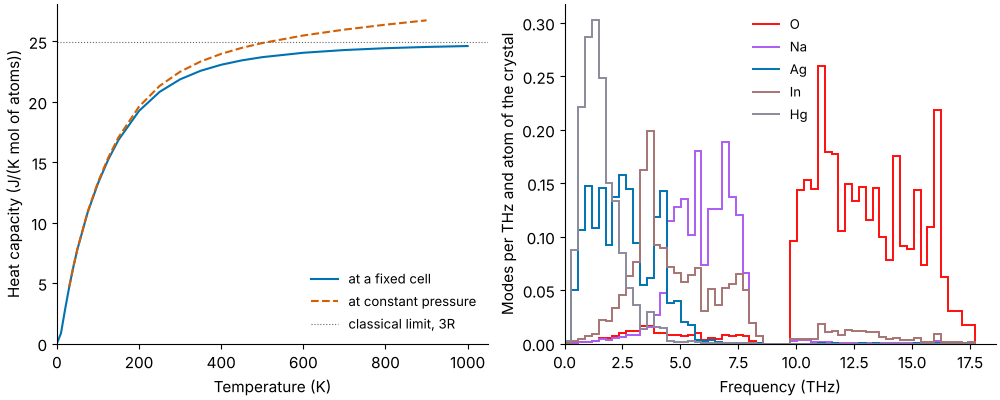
The lattice's heat capacity in S169 (left), and the density of the phonons from which it comes, divided among the elements by their shares of each mode's kinetic energy (right). The curve at constant pressure ends before the strain from warming passes 1.7% in the mean or 3% in one direction.

#### Stiffness

The cell was strained by ±0.6% in each of the six Voigt directions, with shears as engineering strains, and its atoms were relaxed each time. x, y and z are the Cartesian axes in which the conventional cell's unit vectors are a = (−1.000, 0.000, 0.000), b = (0.000, 1.000, 0.000), c = (0.039, −0.022, −0.999). Stresses are in GPa, and positive in tension.

| Strain | xx | yy | zz | yz | xz | xy | Energy (meV/atom) | Largest shift (Å) |
| --- | --- | --- | --- | --- | --- | --- | --- | --- |
| +xx | 0.863 | 0.349 | 0.262 | −0.021 | 0.000 | 0.000 | 0.251 | 0.009 |
| −xx | −0.900 | −0.361 | −0.275 | 0.024 | 0.000 | 0.000 | 0.258 | 0.009 |
| +yy | 0.347 | 0.841 | 0.261 | 0.022 | 0.000 | 0.000 | 0.244 | 0.013 |
| −yy | −0.364 | −0.871 | −0.274 | −0.026 | 0.000 | 0.000 | 0.250 | 0.013 |
| +zz | 0.257 | 0.257 | 0.817 | 0.004 | 0.000 | 0.000 | 0.238 | 0.013 |
| −zz | −0.279 | −0.279 | −0.858 | −0.005 | 0.000 | 0.000 | 0.246 | 0.012 |
| +yz | −0.023 | 0.023 | 0.000 | 0.129 | 0.000 | 0.000 | 0.038 | 0.019 |
| −yz | 0.021 | −0.025 | −0.010 | −0.134 | 0.000 | 0.000 | 0.039 | 0.018 |
| +xz | −0.001 | −0.001 | −0.005 | 0.003 | 0.120 | −0.020 | 0.036 | 0.022 |
| −xz | −0.001 | −0.001 | −0.005 | 0.003 | −0.120 | 0.020 | 0.036 | 0.022 |
| +xy | −0.001 | −0.003 | −0.001 | 0.000 | −0.020 | 0.259 | 0.076 | 0.008 |
| −xy | 0.000 | −0.003 | −0.001 | 0.000 | 0.020 | −0.259 | 0.076 | 0.008 |

Each column of the stiffness is the difference between two such stresses over 0.012. So C₁₁ = (0.863 − (−0.900))/0.012 = 146.9 GPa. Making the matrix symmetric and giving it the relaxed structure's symmetry changes no entry by more than 0.1 GPa.

| C (GPa) | xx | yy | zz | yz | xz | xy |
| --- | --- | --- | --- | --- | --- | --- |
| xx | 146.9 | 59.2 | 44.7 | −3.7 | 0.0 | 0.0 |
| yy | 59.2 | 142.7 | 44.6 | 4.0 | 0.0 | 0.0 |
| zz | 44.7 | 44.6 | 139.6 | 0.7 | 0.0 | 0.0 |
| yz | −3.7 | 4.0 | 0.7 | 21.9 | 0.0 | 0.0 |
| xz | 0.0 | 0.0 | 0.0 | 0.0 | 20.0 | −3.4 |
| xy | 0.0 | 0.0 | 0.0 | 0.0 | −3.4 | 43.1 |

Its least eigenvalue is 19.5 GPa, so it resists every strain. Its inverse is the compliance S, and one over the sum of S's upper left nine entries is the static bulk modulus under even pressure, 80.4 GPa.

#### Grüneisen parameters

The force constants were calculated again in each of the twelve strained cells. A mode with eigenvector e and angular frequency ω then has γᵢ = −⟨e|∂D/∂εᵢ|e⟩/(2ω²) = −∂ln ω/∂εᵢ, where D is the dynamical matrix, and its volume parameter is the mean of γ along x, y and z. The optical modes at Γ are these. Each tensor is given the relaxed structure's symmetry, since a supercell can have less. Modes within 0.005 THz share their mean. No separate long-range electric term is added to the phonons, so the splitting of longitudinal from transverse optical modes is missing at Γ and rough near it.

| Mode | THz | Mostly | γ xx | γ yy | γ zz | γ volume |
| --- | --- | --- | --- | --- | --- | --- |
| 4 | 0.33 | Hg 37% | 1.84 | 3.08 | 9.41 | 4.78 |
| 5 | 0.35 | Hg 45% | 2.36 | 2.31 | 6.79 | 3.82 |
| 6 | 0.39 | Hg 53% | −0.05 | 0.83 | 2.03 | 0.94 |
| 7 | 0.41 | In 41% | 0.17 | −0.17 | 2.55 | 0.85 |
| 8 | 0.59 | Hg 57% | −0.14 | 2.85 | 3.89 | 2.20 |
| 9 | 0.66 | In 35% | 0.18 | −0.07 | 2.42 | 0.84 |
| 10 | 0.67 | Hg 61% | −0.22 | 3.47 | −0.61 | 0.88 |
| 11 | 0.69 | Hg 78% | −0.50 | 4.23 | −2.43 | 0.43 |
| 12 | 0.75 | Hg 68% | 1.30 | 3.24 | 4.73 | 3.09 |
| 13 | 0.76 | Hg 76% | 2.21 | 2.83 | 7.91 | 4.31 |
| 14 | 0.81 | Hg 65% | 1.49 | 2.80 | 5.70 | 3.33 |
| 15 | 0.84 | Hg 45% | 1.74 | 2.28 | 4.32 | 2.78 |
| 16 | 0.88 | Hg 63% | 1.41 | 1.47 | 6.22 | 3.03 |
| 17 | 1.01 | Hg 90% | 1.02 | 2.63 | 3.21 | 2.29 |
| 18 | 1.09 | Hg 53% | 1.92 | 2.38 | 3.79 | 2.70 |
| 19 | 1.10 | Hg 77% | 0.17 | 3.18 | 5.11 | 2.82 |
| 20 | 1.11 | Hg 68% | 4.15 | 7.53 | 2.75 | 4.81 |
| 21 | 1.16 | Hg 75% | 2.95 | 5.96 | 3.82 | 4.24 |
| 22 | 1.19 | Hg 56% | 0.12 | 2.91 | 1.93 | 1.65 |
| 23 | 1.32 | In 42% | 1.17 | 1.92 | 5.07 | 2.72 |
| 24 | 1.34 | In 39% | 1.79 | 1.98 | 4.21 | 2.66 |
| 25 | 1.36 | In 44% | 1.40 | 2.48 | 5.39 | 3.09 |
| 26 | 1.38 | In 68% | 2.49 | 0.99 | 3.79 | 2.42 |
| 27 | 1.41 | Hg 44% | 1.04 | 1.55 | 3.15 | 1.92 |
| 28 | 1.41 | Ag 37% | 1.04 | 1.55 | 3.15 | 1.92 |
| 29 | 1.44 | Hg 60% | 1.22 | 1.28 | 3.83 | 2.11 |
| 30 | 1.55 | Ag 58% | 1.83 | 3.14 | 0.77 | 1.91 |
| 31 | 1.56 | Ag 62% | 1.61 | 2.04 | 5.92 | 3.19 |
| 32 | 1.65 | Hg 50% | 1.61 | 3.33 | 1.24 | 2.06 |
| 33 | 1.70 | Hg 56% | 2.36 | 3.31 | 2.70 | 2.79 |
| 34 | 1.76 | Hg 69% | 1.93 | 2.03 | 3.75 | 2.57 |
| 35 | 1.78 | Ag 92% | −0.10 | 1.55 | 5.18 | 2.21 |
| 36 | 1.89 | Hg 60% | 2.08 | 3.05 | 2.55 | 2.56 |
| 37 | 2.00 | In 33% | 1.70 | 2.20 | 2.30 | 2.07 |
| 38 | 2.10 | Hg 60% | 2.00 | 1.96 | 2.25 | 2.07 |
| 39 | 2.15 | Ag 83% | −0.29 | 2.51 | 4.72 | 2.31 |
| 40 | 2.22 | Hg 71% | 1.52 | 2.14 | 1.59 | 1.75 |
| 41 | 2.37 | Hg 47% | 1.99 | 2.12 | 4.37 | 2.82 |
| 42 | 2.42 | Ag 67% | 1.38 | 0.32 | 3.90 | 1.87 |
| 43 | 2.43 | Hg 59% | 1.73 | 3.03 | 3.80 | 2.85 |
| 44 | 2.54 | Ag 53% | 0.75 | 1.96 | 4.19 | 2.30 |
| 45 | 2.55 | Ag 94% | 0.75 | 1.96 | 4.19 | 2.30 |
| 46 | 2.61 | Ag 91% | 1.27 | 0.78 | 4.21 | 2.09 |
| 47 | 2.81 | Ag 42% | 1.34 | 1.35 | 3.03 | 1.91 |
| 48 | 2.83 | Ag 99% | −0.70 | 0.47 | 3.95 | 1.24 |
| 49 | 2.85 | Ag 96% | 0.04 | 0.91 | 3.66 | 1.54 |
| 50 | 2.89 | Hg 37% | 1.60 | 1.49 | 3.21 | 2.10 |
| 51 | 3.02 | Ag 56% | 1.73 | 1.54 | 3.92 | 2.40 |
| 52 | 3.09 | Ag 54% | 1.48 | 1.31 | 3.77 | 2.19 |
| 53 | 3.57 | In 78% | 0.31 | 0.48 | 0.56 | 0.45 |
| 54 | 3.58 | In 77% | 0.29 | 0.56 | 0.71 | 0.52 |
| 55 | 3.88 | In 76% | 0.56 | 0.37 | 0.90 | 0.61 |
| 56 | 3.88 | In 80% | 0.56 | 0.37 | 0.90 | 0.61 |
| 57 | 3.96 | Ag 46% | 1.17 | 1.29 | 2.37 | 1.61 |
| 58 | 4.00 | Na 86% | 1.48 | 1.46 | 2.85 | 1.93 |
| 59 | 4.00 | Na 84% | 1.48 | 1.46 | 2.85 | 1.93 |
| 60 | 4.00 | Na 72% | 1.48 | 1.46 | 2.85 | 1.93 |
| 61 | 4.00 | Na 84% | 1.48 | 1.46 | 2.85 | 1.93 |
| 62 | 4.01 | Ag 34% | 1.48 | 1.46 | 2.85 | 1.93 |
| 63 | 4.09 | In 82% | 0.29 | 1.17 | 1.33 | 0.93 |
| 64 | 4.09 | In 58% | 0.29 | 1.17 | 1.33 | 0.93 |
| 65 | 4.09 | In 51% | 0.29 | 1.17 | 1.33 | 0.93 |
| 66 | 4.14 | Ag 73% | 1.31 | 1.38 | 3.41 | 2.03 |
| 67 | 4.26 | In 92% | 0.31 | 1.03 | 0.59 | 0.64 |
| 68 | 4.26 | In 92% | 0.31 | 1.03 | 0.59 | 0.64 |
| 69 | 4.28 | Ag 86% | 1.36 | 0.97 | 3.59 | 1.97 |
| 70 | 4.36 | Ag 88% | 1.46 | 0.98 | 3.65 | 2.03 |
| 71 | 4.55 | Na 87% | 1.92 | 1.99 | 3.18 | 2.36 |
| 72 | 4.55 | Na 87% | 1.92 | 1.99 | 3.18 | 2.36 |
| 73 | 4.56 | Na 87% | 1.92 | 1.99 | 3.18 | 2.36 |
| 74 | 4.56 | Na 87% | 1.92 | 1.99 | 3.18 | 2.36 |
| 75 | 4.67 | Na 98% | 1.05 | 1.65 | 2.14 | 1.62 |
| 76 | 4.68 | Na 97% | 1.17 | 1.53 | 2.09 | 1.60 |
| 77 | 5.13 | Na 97% | 1.91 | 1.30 | 2.47 | 1.89 |
| 78 | 5.13 | Na 97% | 1.91 | 1.30 | 2.47 | 1.89 |
| 79 | 5.33 | Ag 74% | 0.99 | 0.87 | 2.45 | 1.43 |
| 80 | 5.34 | Ag 75% | 1.00 | 0.84 | 2.36 | 1.40 |
| 81 | 5.82 | Na 84% | 1.95 | 1.89 | 3.34 | 2.39 |
| 82 | 5.82 | Na 84% | 1.95 | 1.89 | 3.34 | 2.39 |
| 83 | 6.51 | Na 80% | 1.69 | 1.62 | 2.45 | 1.92 |
| 84 | 6.51 | Na 80% | 1.69 | 1.62 | 2.45 | 1.92 |
| 85 | 7.13 | Na 79% | 0.77 | 1.95 | 1.04 | 1.25 |
| 86 | 7.13 | Na 79% | 0.77 | 1.95 | 1.04 | 1.25 |
| 87 | 7.45 | Na 82% | 0.62 | 2.54 | 1.58 | 1.58 |
| 88 | 7.45 | Na 82% | 0.62 | 2.54 | 1.58 | 1.58 |
| 89 | 7.47 | Na 85% | 1.55 | 1.96 | 2.35 | 1.95 |
| 90 | 7.64 | Na 87% | 1.71 | 1.72 | 2.08 | 1.84 |
| 91 | 7.92 | In 65% | 0.80 | 1.24 | 0.67 | 0.90 |
| 92 | 7.92 | In 64% | 0.80 | 1.24 | 0.67 | 0.90 |
| 93 | 8.32 | Na 87% | 2.26 | 2.08 | 0.75 | 1.70 |
| 94 | 8.39 | In 54% | 1.17 | 1.23 | 1.16 | 1.19 |
| 95 | 8.39 | In 54% | 1.17 | 1.23 | 1.16 | 1.19 |
| 96 | 8.64 | Na 87% | 1.26 | 1.36 | 1.68 | 1.43 |
| 97 | 9.82 | O 90% | 0.59 | 2.78 | 1.52 | 1.63 |
| 98 | 9.82 | O 90% | 0.59 | 2.78 | 1.52 | 1.63 |
| 99 | 9.83 | O 90% | 2.67 | 0.60 | 1.47 | 1.58 |
| 100 | 9.83 | O 90% | 2.67 | 0.60 | 1.47 | 1.58 |
| 101 | 9.97 | O 92% | 2.72 | 0.47 | 1.47 | 1.55 |
| 102 | 9.98 | O 92% | 2.81 | 0.44 | 1.45 | 1.57 |
| 103 | 9.99 | O 91% | 0.36 | 2.85 | 1.48 | 1.56 |
| 104 | 10.00 | O 91% | 0.36 | 2.83 | 1.58 | 1.59 |
| 105 | 10.05 | O 98% | 2.32 | 1.37 | 1.11 | 1.60 |
| 106 | 10.06 | O 98% | 2.32 | 1.37 | 1.11 | 1.60 |
| 107 | 10.34 | O 98% | 2.09 | 1.30 | 1.08 | 1.49 |
| 108 | 10.34 | O 98% | 2.09 | 1.30 | 1.08 | 1.49 |
| 109 | 10.85 | O 89% | 0.99 | 1.48 | 0.93 | 1.13 |
| 110 | 10.85 | O 89% | 0.99 | 1.48 | 0.93 | 1.13 |
| 111 | 10.85 | O 89% | 0.99 | 1.48 | 0.93 | 1.13 |
| 112 | 10.86 | O 89% | 1.89 | 0.55 | 0.89 | 1.11 |
| 113 | 11.04 | O 98% | 0.92 | 2.31 | 1.02 | 1.42 |
| 114 | 11.04 | O 98% | 0.92 | 2.31 | 1.02 | 1.42 |
| 115 | 11.58 | O 88% | 1.07 | 0.67 | 0.57 | 0.77 |
| 116 | 11.58 | O 88% | 1.07 | 0.67 | 0.57 | 0.77 |
| 117 | 11.61 | O 88% | 0.69 | 1.04 | 0.58 | 0.77 |
| 118 | 11.62 | O 88% | 0.69 | 1.04 | 0.58 | 0.77 |
| 119 | 11.73 | O 97% | 1.17 | 1.82 | 1.10 | 1.36 |
| 120 | 11.73 | O 97% | 1.17 | 1.82 | 1.10 | 1.36 |
| 121 | 12.51 | O 85% | 2.53 | 0.79 | 0.73 | 1.35 |
| 122 | 12.51 | O 85% | 2.53 | 0.79 | 0.73 | 1.35 |
| 123 | 12.55 | O 93% | 1.47 | 0.75 | 0.84 | 1.02 |
| 124 | 12.55 | O 93% | 1.47 | 0.75 | 0.84 | 1.02 |
| 125 | 12.83 | O 80% | 2.62 | 2.19 | −1.05 | 1.25 |
| 126 | 13.07 | O 91% | 0.95 | 0.80 | 0.70 | 0.81 |
| 127 | 13.08 | O 91% | 0.91 | 0.80 | 0.70 | 0.80 |
| 128 | 13.15 | O 92% | 1.91 | 1.41 | 0.93 | 1.42 |
| 129 | 13.27 | O 90% | 2.06 | 1.71 | 0.16 | 1.31 |
| 130 | 14.26 | O 83% | 1.53 | 1.35 | 0.37 | 1.08 |
| 131 | 14.54 | O 99% | 0.08 | 2.24 | 0.67 | 1.00 |
| 132 | 14.54 | O 99% | 0.08 | 2.24 | 0.67 | 1.00 |
| 133 | 15.28 | O 97% | 1.13 | 1.28 | 0.59 | 1.00 |
| 134 | 15.30 | O 97% | 1.16 | 1.19 | 0.63 | 0.99 |
| 135 | 15.36 | O 97% | 0.51 | 1.54 | 0.77 | 0.94 |
| 136 | 15.38 | O 97% | 0.47 | 1.49 | 0.84 | 0.93 |
| 137 | 15.97 | O 99% | 0.85 | 1.03 | 0.54 | 0.81 |
| 138 | 15.97 | O 99% | 0.85 | 1.03 | 0.54 | 0.81 |
| 139 | 16.13 | O 91% | 1.21 | 1.13 | 0.42 | 0.92 |
| 140 | 16.14 | O 93% | 1.11 | 1.07 | 0.49 | 0.89 |
| 141 | 16.16 | O 97% | 0.95 | 0.89 | 0.55 | 0.80 |
| 142 | 16.16 | O 95% | 0.95 | 0.89 | 0.55 | 0.80 |
| 143 | 17.71 | O 92% | 1.02 | 1.05 | 0.91 | 1.00 |
| 144 | 17.73 | O 92% | 1.18 | 1.04 | 0.87 | 1.03 |

Over the whole mesh, with the branches numbered by frequency at each wave vector:

| Branch | Range (THz) | Mean γ | Its standard deviation | Heat capacity at 300 K (k) | Mostly |
| --- | --- | --- | --- | --- | --- |
| 1 | 0.22 to 0.73 | 5.01 | 4.62 | 1.000 | Hg 64% |
| 2 | 0.22 to 0.79 | 3.02 | 1.93 | 0.999 | Hg 64% |
| 3 | 0.31 to 0.84 | 4.16 | 1.20 | 0.999 | Hg 57% |
| 4 | 0.33 to 0.87 | 4.26 | 1.45 | 0.999 | Hg 57% |
| 5 | 0.37 to 0.96 | 2.91 | 0.84 | 0.999 | Hg 71% |
| 6 | 0.51 to 0.98 | 3.20 | 1.02 | 0.999 | Hg 67% |
| 7 | 0.60 to 1.02 | 3.35 | 1.04 | 0.998 | Hg 66% |
| 8 | 0.62 to 1.08 | 3.49 | 0.79 | 0.998 | Hg 66% |
| 9 | 0.68 to 1.11 | 3.34 | 0.92 | 0.998 | Hg 68% |
| 10 | 0.70 to 1.16 | 3.22 | 0.87 | 0.998 | Hg 62% |
| 11 | 0.73 to 1.20 | 3.15 | 0.69 | 0.998 | Hg 64% |
| 12 | 0.75 to 1.25 | 3.20 | 0.56 | 0.997 | Hg 66% |
| 13 | 0.80 to 1.32 | 2.79 | 0.58 | 0.997 | Hg 69% |
| 14 | 0.86 to 1.40 | 2.83 | 0.55 | 0.997 | Hg 75% |
| 15 | 0.91 to 1.44 | 2.77 | 0.48 | 0.996 | Hg 75% |
| 16 | 0.95 to 1.52 | 2.89 | 0.52 | 0.996 | Hg 72% |
| 17 | 1.02 to 1.57 | 2.70 | 0.43 | 0.996 | Hg 72% |
| 18 | 1.10 to 1.58 | 2.75 | 0.39 | 0.996 | Hg 74% |
| 19 | 1.11 to 1.63 | 2.71 | 0.47 | 0.995 | Hg 61% |
| 20 | 1.15 to 1.71 | 2.64 | 0.43 | 0.995 | Hg 66% |
| 21 | 1.20 to 1.75 | 2.50 | 0.35 | 0.995 | Hg 64% |
| 22 | 1.24 to 1.78 | 2.50 | 0.36 | 0.995 | Hg 66% |
| 23 | 1.35 to 1.82 | 2.50 | 0.38 | 0.994 | Hg 62% |
| 24 | 1.37 to 1.95 | 2.32 | 0.42 | 0.994 | Hg 64% |
| 25 | 1.38 to 2.02 | 2.45 | 0.42 | 0.993 | Hg 60% |
| 26 | 1.43 to 2.08 | 2.51 | 0.40 | 0.993 | Hg 58% |
| 27 | 1.44 to 2.13 | 2.60 | 0.45 | 0.992 | Hg 54% |
| 28 | 1.50 to 2.17 | 2.64 | 0.43 | 0.992 | Hg 53% |
| 29 | 1.52 to 2.40 | 2.89 | 0.37 | 0.991 | Hg 46% |
| 30 | 1.55 to 2.42 | 2.94 | 0.55 | 0.990 | Hg 47% |
| 31 | 1.57 to 2.44 | 2.59 | 0.64 | 0.990 | Ag 47% |
| 32 | 1.62 to 2.49 | 2.57 | 0.53 | 0.989 | Ag 45% |
| 33 | 1.67 to 2.59 | 2.56 | 0.53 | 0.989 | Ag 44% |
| 34 | 1.73 to 2.69 | 2.13 | 0.40 | 0.988 | Ag 52% |
| 35 | 1.77 to 2.73 | 2.10 | 0.42 | 0.987 | Ag 53% |
| 36 | 1.89 to 2.88 | 2.09 | 0.33 | 0.986 | Ag 59% |
| 37 | 2.02 to 3.03 | 1.83 | 0.33 | 0.985 | Ag 52% |
| 38 | 2.10 to 3.05 | 1.85 | 0.40 | 0.985 | Ag 46% |
| 39 | 2.15 to 3.14 | 1.74 | 0.48 | 0.984 | Ag 46% |
| 40 | 2.21 to 3.25 | 1.73 | 0.48 | 0.983 | Ag 46% |
| 41 | 2.33 to 3.49 | 1.50 | 0.55 | 0.981 | Ag 46% |
| 42 | 2.39 to 3.54 | 1.39 | 0.70 | 0.981 | In 43% |
| 43 | 2.42 to 3.58 | 1.33 | 0.61 | 0.980 | In 43% |
| 44 | 2.51 to 3.59 | 1.09 | 0.68 | 0.979 | In 56% |
| 45 | 2.53 to 3.71 | 1.27 | 0.64 | 0.978 | In 46% |
| 46 | 2.60 to 3.84 | 1.26 | 0.44 | 0.977 | In 45% |
| 47 | 2.73 to 3.86 | 1.28 | 0.53 | 0.976 | In 49% |
| 48 | 2.76 to 3.88 | 1.20 | 0.43 | 0.976 | In 50% |
| 49 | 2.84 to 3.90 | 0.87 | 0.40 | 0.974 | In 67% |
| 50 | 2.87 to 3.91 | 1.17 | 0.42 | 0.974 | In 51% |
| 51 | 2.97 to 4.00 | 1.34 | 0.58 | 0.972 | In 45% |
| 52 | 3.02 to 4.11 | 1.29 | 0.58 | 0.972 | In 46% |
| 53 | 3.35 to 4.16 | 1.03 | 0.46 | 0.970 | In 59% |
| 54 | 3.35 to 4.24 | 1.20 | 0.51 | 0.969 | In 51% |
| 55 | 3.45 to 4.54 | 1.39 | 0.62 | 0.966 | Ag 48% |
| 56 | 3.48 to 4.59 | 1.38 | 0.62 | 0.966 | Ag 47% |
| 57 | 3.65 to 4.98 | 1.52 | 0.42 | 0.964 | Ag 50% |
| 58 | 3.68 to 4.98 | 1.51 | 0.45 | 0.964 | Ag 48% |
| 59 | 3.87 to 5.12 | 1.45 | 0.47 | 0.960 | In 32% |
| 60 | 3.87 to 5.12 | 1.51 | 0.44 | 0.960 | Na 33% |
| 61 | 3.89 to 5.30 | 1.43 | 0.44 | 0.958 | In 37% |
| 62 | 3.93 to 5.30 | 1.42 | 0.43 | 0.958 | In 38% |
| 63 | 4.09 to 5.52 | 1.61 | 0.34 | 0.955 | Na 46% |
| 64 | 4.10 to 5.52 | 1.60 | 0.38 | 0.954 | Na 49% |
| 65 | 4.11 to 5.58 | 1.43 | 0.45 | 0.952 | Na 41% |
| 66 | 4.14 to 5.59 | 1.47 | 0.42 | 0.952 | Na 38% |
| 67 | 4.23 to 5.68 | 1.43 | 0.37 | 0.949 | Na 43% |
| 68 | 4.24 to 5.68 | 1.43 | 0.37 | 0.949 | Na 41% |
| 69 | 4.28 to 5.82 | 1.58 | 0.35 | 0.946 | Na 65% |
| 70 | 4.36 to 5.82 | 1.59 | 0.35 | 0.946 | Na 65% |
| 71 | 4.56 to 6.02 | 1.66 | 0.39 | 0.942 | Na 66% |
| 72 | 4.56 to 6.02 | 1.65 | 0.39 | 0.942 | Na 66% |
| 73 | 4.60 to 6.19 | 1.73 | 0.37 | 0.938 | Na 68% |
| 74 | 4.60 to 6.20 | 1.72 | 0.37 | 0.938 | Na 68% |
| 75 | 4.68 to 6.27 | 1.70 | 0.37 | 0.936 | Na 66% |
| 76 | 4.69 to 6.28 | 1.69 | 0.36 | 0.935 | Na 66% |
| 77 | 5.09 to 6.51 | 1.62 | 0.22 | 0.928 | Na 66% |
| 78 | 5.09 to 6.52 | 1.62 | 0.22 | 0.928 | Na 66% |
| 79 | 5.32 to 6.53 | 1.62 | 0.18 | 0.925 | Na 66% |
| 80 | 5.33 to 6.54 | 1.62 | 0.18 | 0.925 | Na 66% |
| 81 | 5.75 to 7.11 | 1.64 | 0.37 | 0.919 | Na 72% |
| 82 | 5.75 to 7.11 | 1.64 | 0.37 | 0.919 | Na 72% |
| 83 | 6.10 to 7.12 | 1.49 | 0.22 | 0.912 | Na 73% |
| 84 | 6.10 to 7.13 | 1.49 | 0.22 | 0.912 | Na 73% |
| 85 | 6.19 to 7.44 | 1.47 | 0.17 | 0.905 | Na 75% |
| 86 | 6.19 to 7.44 | 1.46 | 0.18 | 0.905 | Na 75% |
| 87 | 6.54 to 7.46 | 1.85 | 0.28 | 0.901 | Na 79% |
| 88 | 6.54 to 7.46 | 1.84 | 0.28 | 0.901 | Na 80% |
| 89 | 6.78 to 7.87 | 1.48 | 0.30 | 0.897 | Na 67% |
| 90 | 6.79 to 7.87 | 1.48 | 0.30 | 0.897 | Na 67% |
| 91 | 6.86 to 7.91 | 1.32 | 0.31 | 0.893 | In 47% |
| 92 | 6.87 to 7.91 | 1.31 | 0.30 | 0.893 | In 47% |
| 93 | 7.29 to 8.35 | 1.66 | 0.30 | 0.882 | Na 63% |
| 94 | 7.30 to 8.36 | 1.63 | 0.29 | 0.882 | Na 62% |
| 95 | 7.48 to 8.38 | 1.59 | 0.38 | 0.879 | Na 59% |
| 96 | 7.49 to 8.50 | 1.59 | 0.37 | 0.879 | Na 60% |
| 97 | 9.79 to 10.62 | 1.57 | 0.04 | 0.808 | O 94% |
| 98 | 9.80 to 10.63 | 1.57 | 0.04 | 0.808 | O 94% |
| 99 | 9.92 to 10.79 | 1.52 | 0.02 | 0.802 | O 95% |
| 100 | 9.93 to 10.80 | 1.52 | 0.02 | 0.802 | O 95% |
| 101 | 10.00 to 10.93 | 1.51 | 0.04 | 0.793 | O 96% |
| 102 | 10.01 to 10.93 | 1.51 | 0.04 | 0.793 | O 96% |
| 103 | 10.08 to 11.15 | 1.51 | 0.07 | 0.786 | O 95% |
| 104 | 10.08 to 11.17 | 1.50 | 0.06 | 0.785 | O 95% |
| 105 | 10.10 to 11.37 | 1.48 | 0.06 | 0.778 | O 92% |
| 106 | 10.10 to 11.38 | 1.47 | 0.06 | 0.778 | O 92% |
| 107 | 10.37 to 11.50 | 1.47 | 0.05 | 0.773 | O 94% |
| 108 | 10.37 to 11.51 | 1.46 | 0.05 | 0.773 | O 94% |
| 109 | 10.87 to 11.68 | 1.43 | 0.11 | 0.765 | O 94% |
| 110 | 10.88 to 11.68 | 1.43 | 0.10 | 0.765 | O 94% |
| 111 | 10.96 to 11.84 | 1.28 | 0.12 | 0.759 | O 93% |
| 112 | 10.97 to 11.84 | 1.28 | 0.12 | 0.759 | O 93% |
| 113 | 11.07 to 12.46 | 1.30 | 0.10 | 0.747 | O 93% |
| 114 | 11.08 to 12.47 | 1.30 | 0.10 | 0.747 | O 93% |
| 115 | 11.61 to 12.50 | 1.12 | 0.21 | 0.740 | O 91% |
| 116 | 11.61 to 12.50 | 1.12 | 0.20 | 0.740 | O 91% |
| 117 | 11.67 to 12.67 | 1.17 | 0.17 | 0.731 | O 92% |
| 118 | 11.68 to 12.69 | 1.17 | 0.17 | 0.730 | O 92% |
| 119 | 11.75 to 13.04 | 1.12 | 0.13 | 0.720 | O 93% |
| 120 | 11.75 to 13.06 | 1.11 | 0.13 | 0.720 | O 93% |
| 121 | 12.44 to 13.47 | 1.09 | 0.10 | 0.708 | O 92% |
| 122 | 12.44 to 13.48 | 1.09 | 0.10 | 0.707 | O 92% |
| 123 | 12.59 to 13.92 | 1.02 | 0.05 | 0.695 | O 93% |
| 124 | 12.59 to 13.93 | 1.02 | 0.05 | 0.695 | O 93% |
| 125 | 12.92 to 14.02 | 1.02 | 0.07 | 0.687 | O 93% |
| 126 | 12.99 to 14.03 | 1.01 | 0.06 | 0.687 | O 93% |
| 127 | 13.05 to 14.36 | 0.98 | 0.08 | 0.677 | O 93% |
| 128 | 13.13 to 14.36 | 0.99 | 0.09 | 0.677 | O 93% |
| 129 | 13.32 to 14.54 | 0.95 | 0.07 | 0.663 | O 95% |
| 130 | 13.50 to 14.54 | 0.95 | 0.06 | 0.662 | O 95% |
| 131 | 14.35 to 14.70 | 0.92 | 0.06 | 0.651 | O 97% |
| 132 | 14.35 to 14.70 | 0.92 | 0.06 | 0.651 | O 97% |
| 133 | 14.69 to 15.33 | 0.93 | 0.03 | 0.633 | O 96% |
| 134 | 14.70 to 15.33 | 0.93 | 0.03 | 0.633 | O 96% |
| 135 | 14.92 to 15.51 | 0.85 | 0.06 | 0.623 | O 95% |
| 136 | 14.93 to 15.51 | 0.85 | 0.06 | 0.622 | O 95% |
| 137 | 15.25 to 16.17 | 0.80 | 0.02 | 0.603 | O 98% |
| 138 | 15.25 to 16.18 | 0.80 | 0.02 | 0.603 | O 98% |
| 139 | 15.42 to 16.23 | 0.80 | 0.04 | 0.596 | O 96% |
| 140 | 15.43 to 16.24 | 0.80 | 0.03 | 0.596 | O 96% |
| 141 | 15.88 to 16.74 | 0.79 | 0.03 | 0.587 | O 95% |
| 142 | 15.88 to 16.75 | 0.79 | 0.03 | 0.587 | O 95% |
| 143 | 16.11 to 17.71 | 0.83 | 0.06 | 0.565 | O 95% |
| 144 | 16.12 to 17.72 | 0.83 | 0.06 | 0.564 | O 95% |

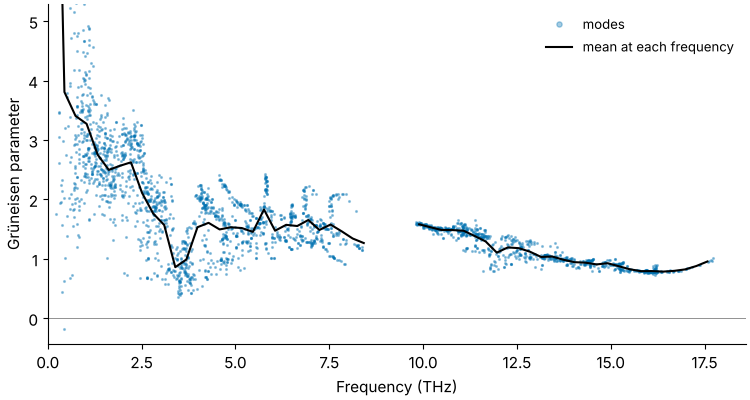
The volume Grüneisen parameters of 2,500 modes of S169 picked at random from the mesh, of which 20 lie outside the plot. A positive one softens as the crystal swells. Modes with a negative one hold 0.0% of the heat capacity at 300 K.

#### Expansion to first order

Warming at a fixed cell builds up a thermal pressure, positive in compression, whose slope with temperature is Σ c·γᵢ/V over the modes, where c is a mode's heat capacity. Letting the cell yield turns that into α = S·Σ c·γ/V. At 300 K, Cv = 2.6290 k per atom and V = 15.342 Å³ per atom, so Cv/V = 2.3658 MPa/K.

| Direction | γ, weighted by heat capacity | Thermal pressure's slope (MPa/K) | α (10⁻⁶/K) |
| --- | --- | --- | --- |
| xx | 1.900 | 4.494 | 18.74 |
| yy | 1.736 | 4.108 | 14.90 |
| zz | 1.780 | 4.211 | 19.38 |
| yz | 0.019 | 0.045 | 1.87 |
| xz | 0.000 | 0.000 | 0.00 |
| xy | 0.000 | 0.000 | 0.00 |

The first three add up to a volume coefficient of 53.0×10⁻⁶/K, and the shears are engineering strains. The tensor's principal values are 14.7, 18.7, 19.6×10⁻⁶/K. Zero-point motion alone swells the static cell by 0.72% in volume. The heat capacity at constant pressure adds T·V·α·C·α, which is 0.0757 k per atom at 300 K.

| T (K) | γ = αBV/Cv | α along a (10⁻⁶/K) | along b | along c | α volume | Volume over the static one (%) | Cp (J/(K mol of atoms)) |
| --- | --- | --- | --- | --- | --- | --- | --- |
| 30 | 2.749 | 8.97 | 5.93 | 2.45 | 17.31 | 0.743 | 4.685 |
| 40 | 2.568 | 10.14 | 6.73 | 5.04 | 21.88 | 0.762 | 6.343 |
| 50 | 2.434 | 10.97 | 7.36 | 7.28 | 25.58 | 0.786 | 7.831 |
| 75 | 2.229 | 12.53 | 8.69 | 11.38 | 32.56 | 0.859 | 10.912 |
| 100 | 2.108 | 13.80 | 9.90 | 13.94 | 37.60 | 0.947 | 13.354 |
| 125 | 2.024 | 14.90 | 10.99 | 15.61 | 41.47 | 1.046 | 15.380 |
| 150 | 1.961 | 15.84 | 11.93 | 16.75 | 44.48 | 1.154 | 17.067 |
| 200 | 1.879 | 17.23 | 13.35 | 18.15 | 48.70 | 1.388 | 19.602 |
| 250 | 1.831 | 18.14 | 14.28 | 18.94 | 51.33 | 1.638 | 21.311 |
| 300 | 1.802 | 18.74 | 14.90 | 19.42 | 53.02 | 1.899 | 22.489 |
| 350 | 1.783 | 19.15 | 15.32 | 19.73 | 54.16 | 2.168 | 23.334 |
| 400 | 1.770 | 19.43 | 15.61 | 19.94 | 54.95 | 2.440 | 23.967 |
| 450 | 1.760 | 19.64 | 15.83 | 20.09 | 55.52 | 2.717 | 24.461 |
| 500 | 1.754 | 19.79 | 15.98 | 20.21 | 55.94 | 2.995 | 24.861 |
| 600 | 1.745 | 20.00 | 16.20 | 20.35 | 56.51 | 3.558 | 25.486 |
| 700 | 1.739 | 20.13 | 16.33 | 20.44 | 56.86 | 4.125 | 25.972 |
| 800 | 1.736 | 20.21 | 16.42 | 20.50 | 57.09 | 4.695 | 26.380 |
| 900 | 1.733 | 20.27 | 16.48 | 20.55 | 57.26 | 5.267 | 26.740 |

Under 30 K the mesh is too coarse for the few modes that count. By 1000 K the strain from warming has passed 1.7% in the mean or 3% in one direction, and a theory of first order gives no value.

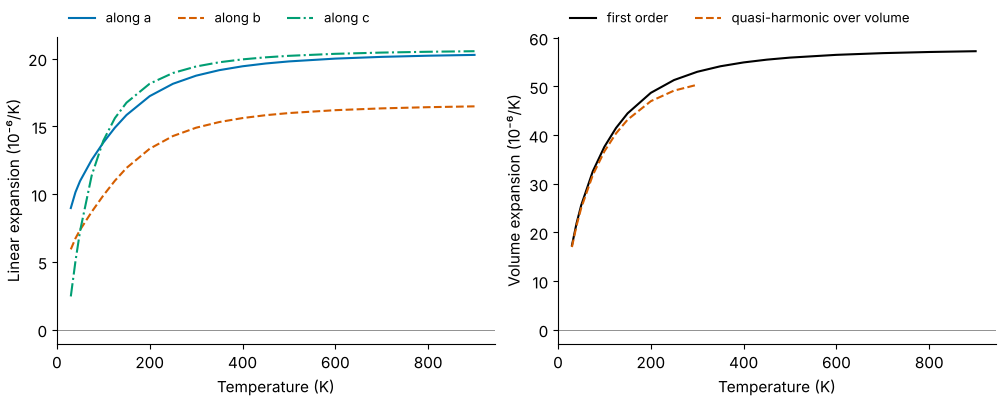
The coefficients of thermal expansion of S169, along the conventional cell's axes to first order (left) and of its volume (right). The first-order curves end before the strain from warming passes 1.7% in the mean or 3% in one direction. The quasi-harmonic curve ends where its least free energy leaves the volumes in the fit, or at 1,000 K.

#### The quasi-harmonic approximation over volume

At each of these volumes the cell's shape and the atoms were relaxed in the static potential, and the phonons were calculated again. Energies are in meV per atom, the static one being measured from the static minimum.

| Change (%) | Volume (Å³/atom) | Static energy | Static pressure (GPa) | Lowest mode (THz) | Mean (THz) | Phonons' free energy at 0 K | 300 K | 600 K | 900 K | In the fit |
| --- | --- | --- | --- | --- | --- | --- | --- | --- | --- | --- |
| −3.5 | 14.805 | 5.13 | 3.195 | 0.22 | 7.141 | 44.30 | −8.93 | −134.44 | −298.60 | yes |
| −2.0 | 15.036 | 1.62 | 1.728 | 0.22 | 6.992 | 43.37 | −11.36 | −138.98 | −305.31 | yes |
| −1.0 | 15.189 | 0.39 | 0.833 | 0.22 | 6.897 | 42.79 | −12.91 | −141.89 | −309.61 | yes |
| 0.0 | 15.342 | 0.00 | 0.000 | 0.21 | 6.806 | 42.22 | −14.41 | −144.70 | −313.78 | yes |
| 1.0 | 15.496 | 0.38 | −0.776 | 0.17 | 6.719 | 41.68 | −15.84 | −147.37 | −317.73 | yes |
| 2.0 | 15.649 | 1.47 | −1.501 | 0.10 | 6.634 | 41.16 | −17.21 | −149.92 | −321.49 | yes |
| 3.5 | 15.879 | 4.35 | −2.499 | 0.11i | 6.513 | 40.40 | −19.25 | −153.75 | −327.16 | no |
| 5.0 | 16.110 | 8.60 | −3.400 | 0.13 | 6.399 | 39.69 | −21.32 | −157.68 | −333.01 | no |
| 7.0 | 16.416 | 16.16 | −4.469 | 0.22i | 6.254 | 38.80 | −23.64 | −161.92 | −339.17 | no |
| 9.5 | 16.800 | 28.24 | −5.570 | 0.39i | 6.084 | 37.75 | −25.56 | −164.71 | −342.64 | no |

Modes that are imaginary or under 0.1 THz are left out of the sums, and take their entropy with them. So the fit uses the longest run of volumes round the static one in which a real lowest mode keeps a third of its frequency, the share that is left out changes by under 0.05%, the cell relaxed, and the results lie on smooth curves.

The static energy is fitted by a third-order Birch–Murnaghan curve, which gives the calculated pressures within 0.01 GPa, and the phonons' free energy by a parabola, which misses it at 300 K by at most 0.007 meV per atom. Their sum F is least at the equilibrium volume. There B = V·∂²F/∂V², α = (∂s/∂V)/B with s the entropy, and Cp = Cv + T·V·B·α².

| T (K) | Volume (Å³/atom) | B (GPa) | α volume (10⁻⁶/K) | The same to first order | Cp (J/(K mol of atoms)) |
| --- | --- | --- | --- | --- | --- |
| 0 | 15.4525 | 79.3 | 0.0 | 0.0 | 0.000 |
| 50 | 15.4626 | 79.2 | 25.0 | 25.6 | 7.925 |
| 75 | 15.4736 | 79.2 | 31.8 | 32.6 | 11.017 |
| 100 | 15.4869 | 79.1 | 36.7 | 37.6 | 13.467 |
| 125 | 15.5018 | 79.0 | 40.4 | 41.5 | 15.497 |
| 150 | 15.5181 | 78.8 | 43.2 | 44.5 | 17.183 |
| 200 | 15.5533 | 78.5 | 47.0 | 48.7 | 19.702 |
| 250 | 15.5909 | 78.2 | 49.2 | 51.3 | 21.382 |
| 300 | 15.6297 | 78.0 | 50.4 | 53.0 | 22.525 |

By 350 K the least free energy has left the volumes in the fit, and no value is given.

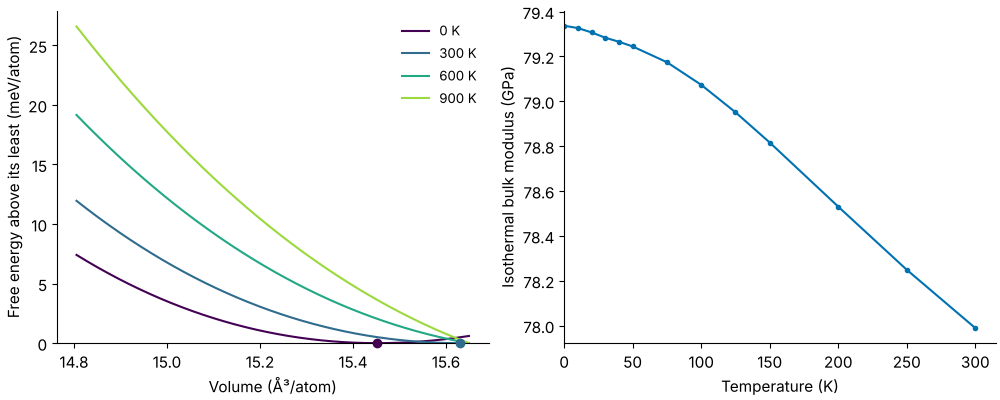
The fitted quasi-harmonic free energy of S169 against volume, each curve measured from its own lowest value, with a dot on each minimum that lies inside the range (left). The bulk modulus is the curvature at the minimum (right).

#### Error bars

The first-order calculation was repeated with a supercell of 1728 atoms, a mesh of 14×8×2 and strains of ±1.0%. Its lowest mode is 0.22 THz. At 300 K the two runs give the following.

| Run | α along a (10⁻⁶/K) | along b | along c | α volume | γ = αBV/Cv | Static B (GPa) | Cp (J/(K mol of atoms)) | Entropy (J/(K mol of atoms)) |
| --- | --- | --- | --- | --- | --- | --- | --- | --- |
| Main | 18.74 | 14.90 | 19.42 | 53.02 | 1.80 | 80.39 | 22.49 | 33.08 |
| Repeated | 18.54 | 15.17 | 19.50 | 53.16 | 1.81 | 80.46 | 22.49 | 33.08 |

The fit over volume was repeated without an outer volume.

| Fit | B (GPa) | α volume (10⁻⁶/K) |
| --- | --- | --- |
| All volumes | 77.99 | 50.36 |
| Without the smallest | 78.52 | 49.59 |

| Value | Source | Arithmetic | Change |
| --- | --- | --- | --- |
| Volume expansion, first order (10⁻⁶/K) | supercell, mesh and strain | 53.16 − 53.02 | 0.14 |
| Volume expansion, first order (10⁻⁶/K) | the two theories | 50.36 − 53.02 | −2.66 |
| Volume expansion, quasi-harmonic over volume (10⁻⁶/K) | the two theories | 53.02 − 50.36 | 2.66 |
| Volume expansion, quasi-harmonic over volume (10⁻⁶/K) | the fit's range | 49.59 − 50.36 | −0.77 |
| Grüneisen parameter, αBV/Cv | supercell, mesh and strain | 1.81 − 1.80 | 0.01 |
| Grüneisen parameter, αBV/Cv | the two theories | −2.66 × 0.0340, which is BV/Cv in 10⁶ K | −0.09 |
| Cp (J/(K mol of atoms)) | supercell, mesh and strain | 22.49 − 22.49 | 0.00 |
| Cp (J/(K mol of atoms)) | the expansion's bar | 2 × 2.66/53.02 × 0.63, which is Cp − Cv | 0.06 |
| Vibrational entropy (J/(K mol of atoms)) | supercell, mesh and strain | 33.08 − 33.08 | 0.00 |
| Static bulk modulus (GPa) | supercell, mesh and strain | 80.46 − 80.39 | 0.07 |
| Bulk modulus, quasi-harmonic over volume (GPa) | the fit's range | 78.52 − 77.99 | 0.53 |

A value's bar is the root of the sum of the squares of its changes, and at least one in the last place that is printed.

### The polymorph's values

| At 300 K | Value | Error bar | The bar covers |
| --- | --- | --- | --- |
| Volume expansion, first order (10⁻⁶/K) | 53.0 | ±2.7 | supercell, mesh and strain; the two theories |
| Volume expansion, quasi-harmonic over volume (10⁻⁶/K) | 50.4 | ±2.8 | the two theories; the fit's range |
| Grüneisen parameter, αBV/Cv | 1.80 | ±0.09 | supercell, mesh and strain; the two theories |
| Cp (J/(K mol of atoms)) | 22.49 | ±0.06 | supercell, mesh and strain; the expansion's bar |
| Vibrational entropy (J/(K mol of atoms)) | 33.08 | ±0.01 | supercell, mesh and strain |
| Static bulk modulus (GPa) | 80.4 | ±0.1 | supercell, mesh and strain |
| Bulk modulus, quasi-harmonic over volume (GPa) | 78.0 | ±0.5 | the fit's range |
| Cp (J/(g K)) | 0.282 | ±0.001 | supercell, mesh and strain; the expansion's bar |
| Debye temperature of the hot limit, from the mean square frequency (K) | 519 | not calculated | nothing |

The linear expansion of S169 at 300 K, to first order and in 10⁻⁶/K, is:

| Run | Along a | Along b | Along c | Least principal value | Middle | Greatest |
| --- | --- | --- | --- | --- | --- | --- |
| Main | 18.7 | 14.9 | 19.4 | 14.7 | 18.7 | 19.6 |
| Repeated with other settings | 18.5 | 15.2 | 19.5 | 14.9 | 18.5 | 19.7 |

As a test, six supercells were drawn from the harmonic phonons' own distribution of displacements, with zero-point motion. This is the rms force that the harmonic constants miss in them, as a share of the whole, at the first of 100, 300 and 600 K where it passes 40%. The test's supercell is smaller than the phonons', and has harmonic constants of its own. A large share need not shift an element's mean frequency much.

| T (K) | All atoms of S169 | O | Na | Ag | In | Hg |
| --- | --- | --- | --- | --- | --- | --- |
| 300 | 37% | 23% | 26% | 64% | 23% | 68% |
| 600 | 68% | 33% | 41% | 89% | 31% | 87% |

No bar covers anharmonicity beyond the quasi-harmonic level or the functional's error. In S169 68% of the rms force at 600 K isn't harmonic, so its values at that temperature and above are rough. For Hg in S169 68% of the rms force isn't harmonic at 300 K, so that element's motion is rough from there. No separate long-range electric term is added to the phonons, so the splitting of longitudinal from transverse optical modes is missing at Γ and rough near it. Values above room temperature assume that the phase survives. The electrons' heat capacity is left out.

## Powder patterns and thermal motion of polymorph S169

DFT here is VASP in r²SCAN+rVV10.

The phonons here are calculated in the learned interatomic potential that was used for the structure search.

A powder pattern is how a laboratory would recognise the phase. The lines' places follow from the cell by Bragg's law, λ = 2d sin θ, and their strengths from the structure factor F = Σ f·exp(−2π² g·U·g)·exp(2πi g·r), summed over the atoms. Here g is the reciprocal vector of length 1/d, r an atom's place, U its tensor of mean square displacements, and f its scattering strength. For X-rays f starts at the atomic number and falls with sin θ/λ, and for neutrons it's a fixed length, which doesn't grow with the atomic number. Both come from standard tables for neutral, natural atoms. The wavelength is set to λ = 1.5406 Å (copper Kα₁) throughout.

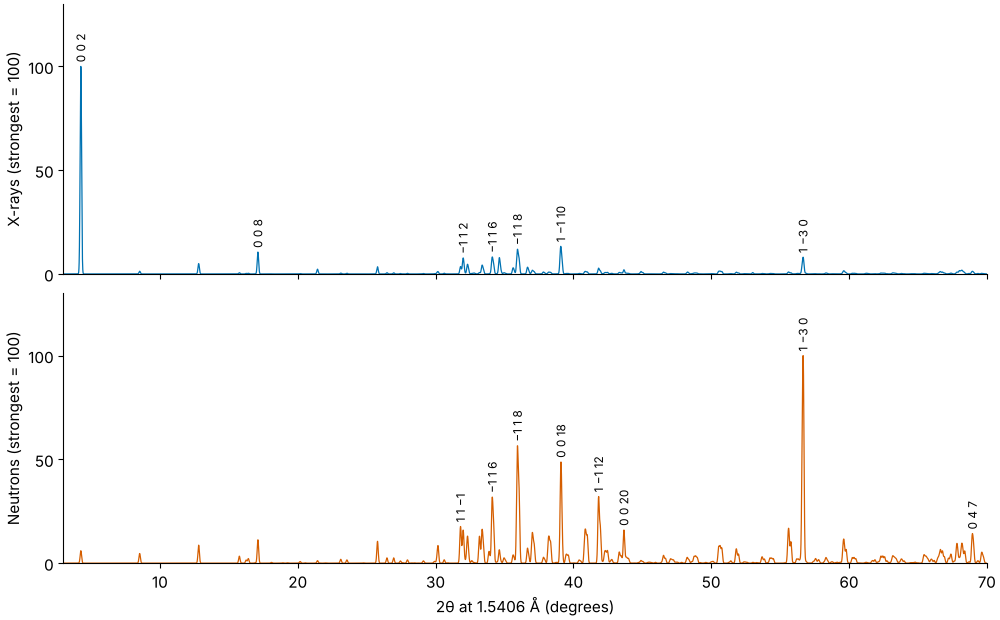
The calculated powder pattern of S169, for X-rays (top) and neutrons (bottom). Lines are given a full width of 0.12°, and some strong peaks are labelled, in the conventional cell of S169, by the reflection that adds the most at their top.

### Polymorph S169

DFT's static cell, in P1, has a = 3.227, b = 5.587 and c = 41.184 Å, with α = 91.0°, β = 92.1° and γ = 90.0°. The thermal strain comes from the learned potential's phonons in twelve strained cells. To first order it is the elastic compliance times Σ E·γ/V, where E is a mode's energy with its zero-point part, γ its Grüneisen tensor and V the volume. At 300 K that gives 0.67%, 0.56% and 0.66% along a, b and c. The cell then has a = 3.249, b = 5.618 and c = 41.457 Å, with α = 91.1°, β = 92.1° and γ = 90.0°, which is 1.9% larger in volume. The fractional coordinates are left as DFT's.

#### Thermal motion

An atom of mass m has U = Σ E·e·e*/(m·ω²), averaged over the mesh's wave vectors and summed over the branches, where E is a mode's energy with its zero-point part and e the atom's part of its eigenvector. These come from the learned potential's harmonic phonons, on a mesh of 20×12×2. A finite mesh misses a little of the longest waves' motion. At 300 K the distinct sites have the following, in Å², with B = 8π²U for the mean.

| Element and Wyckoff letter | x | y | z | Least U | Middle | Greatest | Mean U | B |
| --- | --- | --- | --- | --- | --- | --- | --- | --- |
| O a | 0.5034 | 0.7287 | 0.5420 | 0.0055 | 0.0055 | 0.0070 | 0.0060 | 0.47 |
| O a | 0.7155 | 0.7929 | 0.9697 | 0.0056 | 0.0057 | 0.0070 | 0.0061 | 0.48 |
| O a | 0.1890 | 0.9534 | 0.9144 | 0.0059 | 0.0060 | 0.0067 | 0.0062 | 0.49 |
| O a | 0.5292 | 0.0692 | 0.5988 | 0.0058 | 0.0058 | 0.0072 | 0.0063 | 0.49 |
| O a | 0.0047 | 0.2290 | 0.5419 | 0.0055 | 0.0055 | 0.0070 | 0.0060 | 0.47 |
| O a | 0.2149 | 0.2935 | 0.9698 | 0.0056 | 0.0057 | 0.0071 | 0.0061 | 0.48 |
| O a | 0.6888 | 0.4534 | 0.9139 | 0.0060 | 0.0060 | 0.0072 | 0.0064 | 0.50 |
| O a | 0.0292 | 0.5697 | 0.5988 | 0.0058 | 0.0058 | 0.0072 | 0.0063 | 0.49 |
| O a | 0.2529 | 0.6485 | 0.0440 | 0.0055 | 0.0055 | 0.0070 | 0.0060 | 0.47 |
| O a | 0.9580 | 0.8783 | 0.4680 | 0.0056 | 0.0057 | 0.0070 | 0.0061 | 0.48 |
| O a | 0.4321 | 0.0377 | 0.4128 | 0.0059 | 0.0061 | 0.0067 | 0.0062 | 0.49 |
| O a | 0.2800 | 0.9888 | 0.1007 | 0.0058 | 0.0058 | 0.0072 | 0.0063 | 0.50 |
| O a | 0.7535 | 0.1486 | 0.0437 | 0.0055 | 0.0055 | 0.0070 | 0.0060 | 0.47 |
| O a | 0.4564 | 0.3784 | 0.4680 | 0.0056 | 0.0057 | 0.0071 | 0.0062 | 0.49 |
| O a | 0.9323 | 0.5381 | 0.4125 | 0.0060 | 0.0060 | 0.0072 | 0.0064 | 0.51 |
| O a | 0.7799 | 0.4883 | 0.1007 | 0.0058 | 0.0058 | 0.0072 | 0.0063 | 0.50 |
| Na a | 0.4785 | 0.0516 | 0.5029 | 0.0090 | 0.0104 | 0.0105 | 0.0099 | 0.78 |
| Na a | 0.0448 | 0.2405 | 0.6340 | 0.0115 | 0.0127 | 0.0128 | 0.0123 | 0.97 |
| Na a | 0.9776 | 0.5515 | 0.5030 | 0.0090 | 0.0104 | 0.0104 | 0.0099 | 0.78 |
| Na a | 0.5442 | 0.7411 | 0.6341 | 0.0117 | 0.0128 | 0.0129 | 0.0124 | 0.98 |
| Na a | 0.2334 | 0.9672 | 0.0046 | 0.0090 | 0.0104 | 0.0105 | 0.0099 | 0.78 |
| Na a | 0.7969 | 0.1590 | 0.1356 | 0.0115 | 0.0129 | 0.0129 | 0.0124 | 0.98 |
| Na a | 0.7333 | 0.4673 | 0.0047 | 0.0090 | 0.0104 | 0.0104 | 0.0099 | 0.78 |
| Na a | 0.2965 | 0.6593 | 0.1355 | 0.0117 | 0.0128 | 0.0129 | 0.0124 | 0.98 |
| Ag a | 0.6317 | 0.8050 | 0.8073 | 0.0142 | 0.0305 | 0.0313 | 0.0253 | 2.00 |
| Ag a | 0.1325 | 0.2427 | 0.8075 | 0.0138 | 0.0299 | 0.0323 | 0.0253 | 2.00 |
| Ag a | 0.6055 | 0.1100 | 0.7526 | 0.0116 | 0.0450 | 0.0475 | 0.0347 | 2.74 |
| Ag a | 0.1574 | 0.9405 | 0.8608 | 0.0079 | 0.0409 | 0.0431 | 0.0306 | 2.42 |
| Ag a | 0.8845 | 0.8878 | 0.3062 | 0.0124 | 0.0286 | 0.0487 | 0.0299 | 2.36 |
| Ag a | 0.3847 | 0.3230 | 0.3068 | 0.0148 | 0.0373 | 0.0482 | 0.0334 | 2.64 |
| Ag a | 0.3589 | 0.0121 | 0.2523 | 0.0113 | 0.0434 | 0.0515 | 0.0354 | 2.80 |
| Ag a | 0.4101 | 0.0201 | 0.3594 | 0.0077 | 0.0375 | 0.0438 | 0.0297 | 2.34 |
| In a | 0.0157 | 0.8990 | 0.5693 | 0.0036 | 0.0037 | 0.0065 | 0.0046 | 0.36 |
| In a | 0.2013 | 0.6232 | 0.9402 | 0.0038 | 0.0038 | 0.0073 | 0.0050 | 0.39 |
| In a | 0.5163 | 0.3989 | 0.5693 | 0.0036 | 0.0037 | 0.0065 | 0.0046 | 0.36 |
| In a | 0.7011 | 0.1233 | 0.9401 | 0.0038 | 0.0038 | 0.0073 | 0.0050 | 0.39 |
| In a | 0.7659 | 0.8184 | 0.0712 | 0.0036 | 0.0037 | 0.0066 | 0.0046 | 0.37 |
| In a | 0.4446 | 0.7081 | 0.4387 | 0.0038 | 0.0039 | 0.0073 | 0.0050 | 0.39 |
| In a | 0.2661 | 0.3181 | 0.0711 | 0.0037 | 0.0037 | 0.0065 | 0.0046 | 0.36 |
| In a | 0.9439 | 0.2079 | 0.4385 | 0.0038 | 0.0039 | 0.0073 | 0.0050 | 0.39 |
| Hg a | 0.1059 | 0.5866 | 0.7562 | 0.0167 | 0.0285 | 0.0363 | 0.0271 | 2.14 |
| Hg a | 0.0757 | 0.9190 | 0.6970 | 0.0212 | 0.0321 | 0.0331 | 0.0288 | 2.27 |
| Hg a | 0.6569 | 0.4569 | 0.8576 | 0.0110 | 0.0267 | 0.0333 | 0.0237 | 1.87 |
| Hg a | 0.5723 | 0.4223 | 0.6932 | 0.0181 | 0.0330 | 0.0347 | 0.0286 | 2.26 |
| Hg a | 0.8610 | 0.5255 | 0.2555 | 0.0178 | 0.0355 | 0.0451 | 0.0328 | 2.59 |
| Hg a | 0.8288 | 0.8387 | 0.1959 | 0.0176 | 0.0320 | 0.0363 | 0.0286 | 2.26 |
| Hg a | 0.9092 | 0.5436 | 0.3565 | 0.0118 | 0.0316 | 0.0392 | 0.0275 | 2.17 |
| Hg a | 0.3278 | 0.3387 | 0.1956 | 0.0209 | 0.0352 | 0.0416 | 0.0326 | 2.57 |

| T (K) | Mean U of O | Mean U of Na | Mean U of Ag | Mean U of In | Mean U of Hg |
| --- | --- | --- | --- | --- | --- |
| 0 | 0.0029 | 0.0039 | 0.0026 | 0.0011 | 0.0021 |
| 100 | 0.0035 | 0.0051 | 0.0105 | 0.0019 | 0.0097 |
| 200 | 0.0047 | 0.0079 | 0.0205 | 0.0033 | 0.0192 |
| 300 | 0.0062 | 0.0112 | 0.0306 | 0.0048 | 0.0287 |
| 400 | 0.0078 | 0.0146 | 0.0407 | 0.0063 | 0.0382 |
| 600 | 0.0112 | 0.0215 | 0.0609 | 0.0094 | 0.0573 |
| 900 | 0.0164 | 0.0320 | 0.0913 | 0.0141 | 0.0860 |

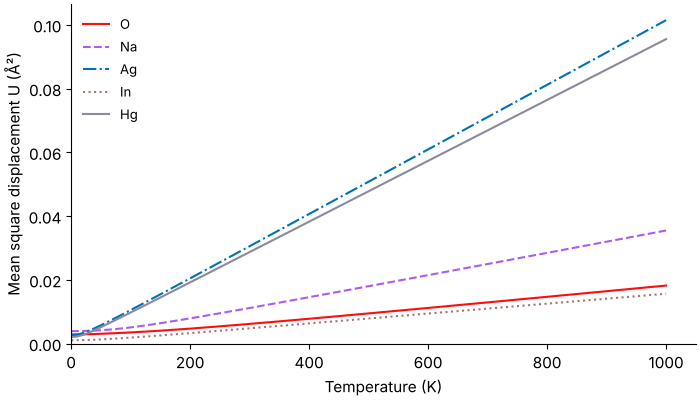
The harmonic mean square displacement along one direction in S169, averaged over directions and over each element's atoms. What remains at 0 K is zero-point motion.

#### The strongest X-ray line, worked through

For 0 0 2, d = 20.7110 Å, so 2θ = 4.26° and sin θ/λ = 0.0241 per Å. Each element's sum is over its atoms in the calculated cell of 48, and holds their phases and thermal factors.

| Element | f (electrons) | Sum, real part | Imaginary part |
| --- | --- | --- | --- |
| O | 7.95 | 10.231 | 0.785 |
| Na | 10.89 | 3.502 | 4.159 |
| Ag | 46.79 | −5.387 | −4.648 |
| In | 48.75 | 5.433 | 0.328 |
| Hg | 79.70 | −5.531 | 0.436 |

Adding f times each sum gives |F| = 329.4 electrons. The line's strength is |F|² times the number of equivalent reflections, 2, times the Lorentz and polarisation factor (1 + cos²2θ)/(sin²θ·cos θ) = 1442.8. Neutrons have the same form without the factor 1 + cos²2θ.

#### Lines

From 2θ = 3.1° to 70°, 250 distinct reflections reach 1% of the strongest for X-rays or for neutrons. These are the 150 strongest. Reflections that overlap are listed apart.

| h k l | d (Å) | 2θ (°) | Equivalents | X-ray F (electrons) | X-ray strength (strongest = 100) | Neutron F (fm) | Neutron strength (strongest = 100) |
| --- | --- | --- | --- | --- | --- | --- | --- |
| 0 0 2 | 20.7110 | 4.26 | 2 | 329.4 | 100.0 | 8.0 | 13.3 |
| 0 0 4 | 10.3555 | 8.53 | 2 | 75.1 | 1.3 | 14.1 | 10.3 |
| 0 0 6 | 6.9037 | 12.81 | 2 | 222.4 | 5.0 | 28.7 | 19.2 |
| 0 1 0 | 5.6170 | 15.76 | 2 | 94.9 | 0.6 | 21.9 | 7.4 |
| 0 1 −2 | 5.4472 | 16.26 | 2 | 65.4 | 0.3 | 15.1 | 3.3 |
| 0 1 2 | 5.3956 | 16.42 | 2 | 75.9 | 0.3 | 18.5 | 4.9 |
| 0 0 8 | 5.1778 | 17.11 | 2 | 434.1 | 10.5 | 43.5 | 24.9 |
| 0 1 −8 | 3.8433 | 23.12 | 2 | 115.1 | 0.4 | 23.7 | 4.1 |
| 0 1 8 | 3.7718 | 23.57 | 2 | 111.1 | 0.4 | 22.0 | 3.4 |
| 0 0 12 | 3.4518 | 25.79 | 2 | 381.4 | 3.5 | 62.7 | 23.3 |
| 0 1 −10 | 3.3642 | 26.47 | 2 | 161.9 | 0.6 | 31.6 | 5.6 |
| 0 1 10 | 3.3042 | 26.96 | 2 | 160.0 | 0.6 | 32.1 | 5.6 |
| 0 1 −12 | 2.9659 | 30.11 | 2 | 168.2 | 0.5 | 30.7 | 4.2 |
| 0 0 14 | 2.9587 | 30.18 | 2 | 237.1 | 1.0 | 62.6 | 17.2 |
| 0 1 12 | 2.9165 | 30.63 | 2 | 145.2 | 0.3 | 28.8 | 3.6 |
| 1 −1 0 | 2.8125 | 31.79 | 2 | 262.8 | 1.1 | 56.7 | 12.8 |
| 1 1 −1 | 2.8110 | 31.81 | 2 | 266.1 | 1.1 | 57.1 | 13.0 |
| 0 2 0 | 2.8085 | 31.84 | 2 | 252.5 | 1.0 | 55.2 | 12.1 |
| 1 1 1 | 2.7955 | 31.99 | 2 | 438.8 | 2.9 | 57.8 | 13.2 |
| −1 1 2 | 2.7952 | 31.99 | 2 | 440.9 | 2.9 | 57.6 | 13.1 |
| 0 2 −2 | 2.7901 | 32.05 | 2 | 450.3 | 3.0 | 56.7 | 12.7 |
| 1 1 2 | 2.7690 | 32.30 | 2 | 368.7 | 2.0 | 56.9 | 12.6 |
| −1 1 3 | 2.7680 | 32.32 | 2 | 363.3 | 1.9 | 56.0 | 12.2 |
| 0 2 −3 | 2.7623 | 32.38 | 2 | 344.3 | 1.7 | 50.4 | 9.8 |
| 1 −1 4 | 2.6990 | 33.17 | 2 | 142.7 | 0.3 | 52.8 | 10.3 |
| 0 2 4 | 2.6978 | 33.18 | 2 | 127.7 | 0.2 | 55.2 | 11.2 |
| 1 1 −5 | 2.6947 | 33.22 | 2 | 135.1 | 0.3 | 52.3 | 10.0 |
| 1 1 4 | 2.6839 | 33.36 | 2 | 390.3 | 2.1 | 69.8 | 17.8 |
| −1 1 5 | 2.6814 | 33.39 | 2 | 382.2 | 2.0 | 68.0 | 16.9 |
| 0 2 −5 | 2.6752 | 33.47 | 2 | 365.7 | 1.8 | 65.8 | 15.7 |
| 1 −1 5 | 2.6453 | 33.86 | 2 | 28.9 | 0.0 | 36.6 | 4.8 |
| 0 2 5 | 2.6447 | 33.87 | 2 | 18.0 | 0.0 | 35.5 | 4.5 |
| 1 1 −6 | 2.6405 | 33.92 | 2 | 27.4 | 0.0 | 37.4 | 5.0 |
| 1 1 5 | 2.6282 | 34.09 | 2 | 556.1 | 4.1 | 99.6 | 34.8 |
| −1 1 6 | 2.6251 | 34.13 | 2 | 566.2 | 4.2 | 101.8 | 36.2 |
| 0 2 −6 | 2.6188 | 34.21 | 2 | 555.8 | 4.0 | 100.4 | 35.1 |
| 0 0 16 | 2.5889 | 34.62 | 2 | 718.4 | 6.5 | 61.4 | 12.8 |
| 1 1 6 | 2.5659 | 34.94 | 2 | 159.4 | 0.3 | 30.0 | 3.0 |
| −1 1 7 | 2.5624 | 34.99 | 2 | 160.9 | 0.3 | 30.6 | 3.1 |
| 0 2 7 | 2.5189 | 35.61 | 2 | 319.9 | 1.2 | 33.9 | 3.7 |
| 1 −1 7 | 2.5185 | 35.62 | 2 | 327.2 | 1.3 | 34.0 | 3.7 |
| 1 1 −8 | 2.5131 | 35.70 | 2 | 333.6 | 1.3 | 33.8 | 3.7 |
| 1 1 7 | 2.4986 | 35.91 | 2 | 759.2 | 6.7 | 149.2 | 70.9 |
| −1 1 8 | 2.4948 | 35.97 | 2 | 758.8 | 6.7 | 149.2 | 70.8 |
| 0 2 −8 | 2.4885 | 36.06 | 2 | 741.1 | 6.4 | 145.6 | 67.0 |
| 0 2 8 | 2.4495 | 36.66 | 2 | 362.9 | 1.5 | 50.5 | 7.8 |
| 1 −1 8 | 2.4487 | 36.67 | 2 | 362.3 | 1.5 | 47.6 | 7.0 |
| 1 1 −9 | 2.4432 | 36.76 | 2 | 359.7 | 1.4 | 45.2 | 6.2 |
| 1 1 8 | 2.4281 | 36.99 | 2 | 317.9 | 1.1 | 82.0 | 20.3 |
| −1 1 9 | 2.4240 | 37.06 | 2 | 306.9 | 1.0 | 79.4 | 18.9 |
| 0 2 −9 | 2.4177 | 37.16 | 2 | 298.9 | 1.0 | 77.3 | 17.9 |
| 1 −1 9 | 2.3765 | 37.83 | 2 | 206.6 | 0.4 | 32.9 | 3.1 |
| 1 1 −10 | 2.3709 | 37.92 | 2 | 209.9 | 0.5 | 34.3 | 3.4 |
| 1 1 9 | 2.3555 | 38.18 | 2 | 229.6 | 0.5 | 78.6 | 17.6 |
| −1 1 10 | 2.3513 | 38.25 | 2 | 239.7 | 0.6 | 81.0 | 18.6 |
| 0 2 −10 | 2.3452 | 38.35 | 2 | 263.3 | 0.7 | 84.7 | 20.3 |
| 0 2 10 | 2.3045 | 39.06 | 2 | 708.3 | 4.9 | 95.5 | 24.9 |
| 1 −1 10 | 2.3031 | 39.08 | 2 | 700.1 | 4.8 | 92.8 | 23.5 |
| 0 0 18 | 2.3012 | 39.11 | 2 | 651.6 | 4.1 | 153.4 | 64.2 |
| 1 1 −11 | 2.2976 | 39.18 | 2 | 691.1 | 4.6 | 92.9 | 23.5 |
| 1 1 10 | 2.2821 | 39.45 | 2 | 124.0 | 0.1 | 49.2 | 6.5 |
| −1 1 11 | 2.2778 | 39.53 | 2 | 127.2 | 0.2 | 48.4 | 6.3 |
| 0 2 −11 | 2.2719 | 39.64 | 2 | 151.2 | 0.2 | 54.3 | 7.9 |
| 1 1 11 | 2.2088 | 40.82 | 2 | 309.7 | 0.8 | 99.3 | 24.9 |
| −1 1 12 | 2.2045 | 40.90 | 2 | 312.1 | 0.9 | 100.8 | 25.6 |
| 0 2 −12 | 2.1989 | 41.01 | 2 | 321.2 | 0.9 | 104.0 | 27.1 |
| 0 2 12 | 2.1587 | 41.81 | 2 | 420.6 | 1.5 | 122.9 | 36.6 |
| 1 −1 12 | 2.1570 | 41.85 | 2 | 411.3 | 1.4 | 123.5 | 36.9 |
| 1 1 −13 | 2.1517 | 41.96 | 2 | 411.3 | 1.4 | 121.9 | 35.8 |
| 1 1 12 | 2.1365 | 42.27 | 2 | 249.0 | 0.5 | 64.1 | 9.8 |
| −1 1 13 | 2.1322 | 42.36 | 2 | 251.0 | 0.5 | 64.4 | 9.8 |
| 0 2 −13 | 2.1269 | 42.47 | 2 | 254.2 | 0.5 | 65.8 | 10.2 |
| 0 2 13 | 2.0875 | 43.31 | 2 | 223.6 | 0.4 | 52.4 | 6.2 |
| 1 −1 13 | 2.0857 | 43.35 | 2 | 222.2 | 0.4 | 52.4 | 6.2 |
| 1 1 −14 | 2.0805 | 43.46 | 2 | 231.1 | 0.4 | 53.5 | 6.5 |
| 0 0 20 | 2.0711 | 43.67 | 2 | 511.1 | 2.0 | 124.7 | 34.9 |
| 1 1 13 | 2.0657 | 43.79 | 2 | 179.9 | 0.2 | 42.3 | 4.0 |
| −1 1 14 | 2.0615 | 43.88 | 2 | 186.0 | 0.3 | 44.7 | 4.4 |
| 0 2 −14 | 2.0564 | 44.00 | 2 | 188.2 | 0.3 | 45.5 | 4.6 |
| 0 2 15 | 1.9508 | 46.52 | 2 | 262.6 | 0.5 | 46.1 | 4.3 |
| 1 −1 15 | 1.9489 | 46.56 | 2 | 281.9 | 0.5 | 49.5 | 4.9 |
| 1 1 −16 | 1.9441 | 46.68 | 2 | 282.2 | 0.5 | 49.7 | 4.9 |
| 1 1 15 | 1.9302 | 47.04 | 2 | 147.4 | 0.1 | 43.3 | 3.7 |
| −1 1 16 | 1.9262 | 47.14 | 2 | 144.5 | 0.1 | 42.2 | 3.5 |
| 0 2 −16 | 1.9217 | 47.26 | 2 | 139.5 | 0.1 | 39.6 | 3.1 |
| 1 1 −17 | 1.8794 | 48.39 | 2 | 191.3 | 0.2 | 38.9 | 2.8 |
| 1 1 16 | 1.8661 | 48.76 | 2 | 248.7 | 0.4 | 57.5 | 6.1 |
| −1 1 17 | 1.8622 | 48.87 | 2 | 239.7 | 0.3 | 55.1 | 5.6 |
| 0 2 −17 | 1.8579 | 48.99 | 2 | 240.1 | 0.3 | 54.7 | 5.5 |
| 1 1 17 | 1.8045 | 50.54 | 2 | 462.9 | 1.2 | 95.5 | 15.9 |
| −1 1 18 | 1.8008 | 50.65 | 2 | 463.5 | 1.2 | 95.0 | 15.7 |
| 0 2 −18 | 1.7967 | 50.77 | 2 | 454.5 | 1.1 | 91.8 | 14.6 |
| 0 2 18 | 1.7638 | 51.79 | 2 | 305.2 | 0.5 | 70.7 | 8.4 |
| 1 −1 18 | 1.7619 | 51.85 | 2 | 326.4 | 0.5 | 75.9 | 9.7 |
| 1 1 −19 | 1.7577 | 51.98 | 2 | 322.6 | 0.5 | 75.1 | 9.4 |
| 0 2 19 | 1.7066 | 53.66 | 2 | 169.4 | 0.1 | 49.3 | 3.8 |
| 1 −1 19 | 1.7048 | 53.72 | 2 | 180.4 | 0.2 | 51.7 | 4.2 |
| 1 1 −20 | 1.7008 | 53.86 | 2 | 179.0 | 0.2 | 52.3 | 4.3 |
| 1 1 19 | 1.6891 | 54.26 | 2 | 211.5 | 0.2 | 56.4 | 5.0 |
| −1 1 20 | 1.6857 | 54.38 | 2 | 211.8 | 0.2 | 57.0 | 5.0 |
| 0 2 −20 | 1.6821 | 54.51 | 2 | 194.4 | 0.2 | 55.2 | 4.7 |
| 0 2 20 | 1.6521 | 55.58 | 2 | 356.8 | 0.6 | 122.5 | 22.5 |
| 1 −1 20 | 1.6503 | 55.65 | 2 | 355.1 | 0.6 | 122.5 | 22.4 |
| 1 1 −21 | 1.6465 | 55.79 | 2 | 354.2 | 0.5 | 122.4 | 22.3 |
| 1 1 20 | 1.6353 | 56.20 | 2 | 237.1 | 0.2 | 54.1 | 4.3 |
| −1 1 21 | 1.6321 | 56.33 | 2 | 225.9 | 0.2 | 52.3 | 4.0 |
| 0 2 −21 | 1.6287 | 56.45 | 2 | 201.3 | 0.2 | 47.1 | 3.2 |
| 2 0 −1 | 1.6245 | 56.61 | 2 | 937.9 | 3.7 | 262.1 | 100.0 |
| 1 −3 0 | 1.6228 | 56.68 | 2 | 903.7 | 3.4 | 255.5 | 94.8 |
| 1 3 −1 | 1.6221 | 56.70 | 2 | 902.6 | 3.4 | 255.2 | 94.6 |
| 0 2 22 | 1.5505 | 59.58 | 2 | 297.6 | 0.3 | 96.6 | 12.6 |
| 1 −1 22 | 1.5487 | 59.65 | 2 | 282.1 | 0.3 | 95.2 | 12.2 |
| 1 1 −23 | 1.5453 | 59.80 | 2 | 280.1 | 0.3 | 95.6 | 12.2 |
| 1 1 22 | 1.5352 | 60.23 | 2 | 287.3 | 0.3 | 65.1 | 5.6 |
| −1 1 23 | 1.5322 | 60.36 | 2 | 287.8 | 0.3 | 64.4 | 5.5 |
| 0 2 −23 | 1.5292 | 60.49 | 2 | 254.2 | 0.2 | 58.6 | 4.5 |
| 1 1 23 | 1.4887 | 62.32 | 2 | 349.8 | 0.4 | 75.0 | 7.1 |
| −1 1 24 | 1.4858 | 62.45 | 2 | 352.5 | 0.4 | 75.7 | 7.2 |
| 0 2 −24 | 1.4830 | 62.59 | 2 | 341.1 | 0.4 | 72.7 | 6.6 |
| 2 0 11 | 1.4714 | 63.14 | 2 | 243.1 | 0.2 | 48.6 | 2.9 |
| 1 3 11 | 1.4707 | 63.17 | 2 | 250.3 | 0.2 | 49.7 | 3.0 |
| −1 3 12 | 1.4697 | 63.22 | 2 | 246.9 | 0.2 | 49.4 | 3.0 |
| 1 −3 12 | 1.4675 | 63.32 | 2 | 243.9 | 0.2 | 49.3 | 3.0 |
| 1 3 −13 | 1.4655 | 63.42 | 2 | 239.0 | 0.2 | 48.7 | 2.9 |
| 2 0 13 | 1.4256 | 65.41 | 2 | 181.9 | 0.1 | 52.7 | 3.3 |
| 1 3 13 | 1.4251 | 65.44 | 2 | 201.2 | 0.1 | 53.9 | 3.4 |
| −1 3 14 | 1.4240 | 65.49 | 2 | 200.5 | 0.1 | 53.5 | 3.3 |
| 2 0 −15 | 1.4224 | 65.58 | 2 | 180.7 | 0.1 | 51.7 | 3.1 |
| 1 −3 14 | 1.4217 | 65.62 | 2 | 179.4 | 0.1 | 56.0 | 3.7 |
| 1 3 −15 | 1.4196 | 65.72 | 2 | 178.7 | 0.1 | 55.4 | 3.6 |
| 1 −1 25 | 1.4139 | 66.02 | 2 | 209.3 | 0.1 | 50.1 | 2.9 |
| 1 1 25 | 1.4022 | 66.64 | 2 | 404.5 | 0.5 | 76.0 | 6.6 |
| −1 1 26 | 1.3996 | 66.78 | 2 | 406.2 | 0.5 | 76.9 | 6.7 |
| 0 2 −26 | 1.3971 | 66.92 | 2 | 401.4 | 0.5 | 73.5 | 6.1 |
| 2 −2 4 | 1.3893 | 67.34 | 2 | 238.7 | 0.2 | 54.9 | 3.4 |
| 0 4 4 | 1.3880 | 67.41 | 2 | 235.3 | 0.2 | 53.4 | 3.2 |
| 2 2 −6 | 1.3878 | 67.43 | 2 | 228.0 | 0.1 | 52.0 | 3.0 |
| 2 −2 5 | 1.3814 | 67.79 | 2 | 338.7 | 0.3 | 77.8 | 6.8 |
| 0 0 30 | 1.3807 | 67.82 | 2 | 241.6 | 0.2 | 69.6 | 5.4 |
| 0 4 5 | 1.3802 | 67.85 | 2 | 322.1 | 0.3 | 73.7 | 6.0 |
| 2 2 −7 | 1.3796 | 67.88 | 2 | 352.8 | 0.4 | 81.9 | 7.5 |
| 0 2 26 | 1.3747 | 68.16 | 2 | 351.4 | 0.3 | 106.5 | 12.6 |
| 1 −1 26 | 1.3732 | 68.25 | 2 | 346.1 | 0.3 | 103.5 | 11.8 |
| 1 1 −27 | 1.3704 | 68.40 | 2 | 335.8 | 0.3 | 99.8 | 11.0 |
| 2 −2 7 | 1.3613 | 68.92 | 2 | 469.7 | 0.6 | 120.0 | 15.7 |
| 0 4 7 | 1.3606 | 68.97 | 2 | 448.2 | 0.5 | 117.2 | 15.0 |
| 2 2 −9 | 1.3593 | 69.04 | 2 | 467.2 | 0.6 | 119.3 | 15.5 |
| 2 −2 8 | 1.3495 | 69.61 | 2 | 204.8 | 0.1 | 70.8 | 5.4 |
| 0 4 8 | 1.3489 | 69.65 | 2 | 220.2 | 0.1 | 74.8 | 6.0 |
| 2 2 −10 | 1.3473 | 69.74 | 2 | 189.1 | 0.1 | 65.9 | 4.7 |

### Limits

As a test, six supercells were drawn from the harmonic phonons' own distribution of displacements, with zero-point motion. This is the rms force that the harmonic constants miss in them, as a share of the whole, at the first of 100, 300 and 600 K where it passes 40%. The test's supercell is smaller than the phonons', and has harmonic constants of its own. A large share need not shift an element's mean frequency much.

| T (K) | All atoms of S169 | O | Na | Ag | In | Hg |
| --- | --- | --- | --- | --- | --- | --- |
| 300 | 37% | 23% | 26% | 64% | 23% | 68% |
| 600 | 68% | 33% | 41% | 89% | 31% | 87% |

Texture, absorption, anomalous scattering and diffuse scattering are left out. Neutrons are strongly absorbed by natural Hg and In, and that absorption is left out. In S169 68% of the rms force at 600 K isn't harmonic, so its values at that temperature and above are rough. For Hg in S169 68% of the rms force isn't harmonic at 300 K, so that element's motion is rough from there. No separate long-range electric term is added to the phonons, so the splitting of longitudinal from transverse optical modes is missing at Γ and rough near it.

DFT did not finish relaxing S169, so its peaks' angles, and their shifts in the learned potential's cell, are for a cell that isn't at DFT's minimum.



Further known sources of error: the mesh of k-points or wave vectors.

## Local structure and the atoms' vibrations of polymorph S169

The phonons here are calculated in the learned interatomic potential that was used for the structure search.

Total scattering and X-ray absorption fine structure see distances between atoms, blurred by vibration. Neighbours tend to move together, so the blur is less than their separate motions would give. For two atoms joined by the unit vector d, the mean square relative displacement is σ² = d·U₁·d + d·U₂·d − 2⟨(d·u₁)(d·u₂)⟩, where U is an atom's own mean square displacement and the last term is summed over all the phonons with their phases.

### Polymorph S169

The phonons are the learned potential's, from a supercell of 3216 atoms and a mesh of 20×12×2 wave vectors. Distances are those of its static structure, with no thermal expansion.

#### Near contacts

Each row is a set of contacts that symmetry makes equal, in the first shell of its two elements. Two elements are listed if their shortest distance is within 1.25 times the larger of their nearest-neighbour distances. A shell ends at the widest gap in their distances that begins within 1.35 times the shortest. σ² is in Å². The last column is the share of the two atoms' separate motion at 300 K that their moving together removes.

| Pair | Length (Å) | In the primitive cell | σ² at 20 K | σ² at 100 K | σ² at 200 K | σ² at 300 K | σ² at 450 K | σ² at 600 K | Correlation |
| --- | --- | --- | --- | --- | --- | --- | --- | --- | --- |
| Na–O | 2.356 | 1 | 0.0058 | 0.0063 | 0.0082 | 0.0107 | 0.0150 | 0.0195 | 33% |
| Na–O | 2.358 | 2 | 0.0059 | 0.0063 | 0.0082 | 0.0108 | 0.0151 | 0.0196 | 32% |
| Na–O | 2.358 | 1 | 0.0059 | 0.0063 | 0.0082 | 0.0108 | 0.0151 | 0.0196 | 33% |
| Na–O | 2.358 | 2 | 0.0059 | 0.0063 | 0.0082 | 0.0108 | 0.0151 | 0.0196 | 32% |
| Na–O | 2.359 | 2 | 0.0062 | 0.0069 | 0.0093 | 0.0124 | 0.0175 | 0.0228 | 34% |
| Na–O | 2.360 | 2 | 0.0062 | 0.0069 | 0.0092 | 0.0123 | 0.0173 | 0.0226 | 33% |
| Na–O | 2.361 | 2 | 0.0059 | 0.0064 | 0.0083 | 0.0109 | 0.0152 | 0.0198 | 32% |
| Na–O | 2.362 | 2 | 0.0059 | 0.0064 | 0.0083 | 0.0109 | 0.0153 | 0.0198 | 32% |
| Na–O | 2.362 | 1 | 0.0062 | 0.0069 | 0.0093 | 0.0124 | 0.0175 | 0.0228 | 34% |
| Na–O | 2.363 | 1 | 0.0062 | 0.0069 | 0.0094 | 0.0125 | 0.0177 | 0.0230 | 33% |
| Na–O | 2.363 | 1 | 0.0059 | 0.0064 | 0.0084 | 0.0110 | 0.0154 | 0.0200 | 32% |
| Na–O | 2.364 | 1 | 0.0059 | 0.0064 | 0.0084 | 0.0110 | 0.0154 | 0.0201 | 32% |
| Na–O | 2.365 | 1 | 0.0062 | 0.0069 | 0.0094 | 0.0125 | 0.0176 | 0.0230 | 33% |
| Na–O | 2.365 | 1 | 0.0063 | 0.0070 | 0.0094 | 0.0126 | 0.0178 | 0.0232 | 33% |
| Na–O | 2.366 | 2 | 0.0063 | 0.0070 | 0.0094 | 0.0126 | 0.0177 | 0.0231 | 33% |
| Na–O | 2.367 | 2 | 0.0063 | 0.0070 | 0.0095 | 0.0127 | 0.0179 | 0.0233 | 32% |
| Na–O | 2.478 | 2 | 0.0063 | 0.0070 | 0.0095 | 0.0127 | 0.0180 | 0.0235 | 20% |
| Na–O | 2.479 | 2 | 0.0063 | 0.0070 | 0.0095 | 0.0127 | 0.0179 | 0.0234 | 20% |
| Na–O | 2.479 | 1 | 0.0063 | 0.0070 | 0.0095 | 0.0127 | 0.0179 | 0.0234 | 20% |
| Na–O | 2.479 | 2 | 0.0063 | 0.0070 | 0.0095 | 0.0127 | 0.0180 | 0.0235 | 20% |
| Na–O | 2.479 | 2 | 0.0063 | 0.0070 | 0.0095 | 0.0127 | 0.0179 | 0.0234 | 20% |
| Na–O | 2.479 | 1 | 0.0063 | 0.0070 | 0.0095 | 0.0127 | 0.0179 | 0.0234 | 20% |
| Na–O | 2.481 | 1 | 0.0063 | 0.0071 | 0.0096 | 0.0129 | 0.0182 | 0.0237 | 20% |
| Na–O | 2.481 | 1 | 0.0063 | 0.0071 | 0.0096 | 0.0129 | 0.0182 | 0.0237 | 20% |
| Ag–O | 2.190 | 1 | 0.0029 | 0.0031 | 0.0039 | 0.0048 | 0.0065 | 0.0084 | 67% |
| Ag–O | 2.190 | 1 | 0.0029 | 0.0031 | 0.0039 | 0.0048 | 0.0065 | 0.0084 | 67% |
| In–O | 2.130 | 2 | 0.0027 | 0.0027 | 0.0031 | 0.0036 | 0.0048 | 0.0060 | 66% |
| In–O | 2.130 | 1 | 0.0027 | 0.0028 | 0.0031 | 0.0037 | 0.0048 | 0.0060 | 66% |
| In–O | 2.130 | 2 | 0.0027 | 0.0028 | 0.0031 | 0.0037 | 0.0048 | 0.0060 | 66% |
| In–O | 2.132 | 1 | 0.0027 | 0.0028 | 0.0031 | 0.0037 | 0.0048 | 0.0060 | 66% |
| In–O | 2.143 | 1 | 0.0028 | 0.0029 | 0.0032 | 0.0039 | 0.0051 | 0.0065 | 65% |
| In–O | 2.144 | 2 | 0.0028 | 0.0029 | 0.0032 | 0.0039 | 0.0051 | 0.0065 | 65% |
| In–O | 2.145 | 2 | 0.0028 | 0.0029 | 0.0033 | 0.0039 | 0.0051 | 0.0065 | 64% |
| In–O | 2.145 | 1 | 0.0028 | 0.0029 | 0.0033 | 0.0039 | 0.0051 | 0.0065 | 65% |
| In–O | 2.162 | 1 | 0.0029 | 0.0030 | 0.0034 | 0.0041 | 0.0055 | 0.0069 | 60% |
| In–O | 2.162 | 2 | 0.0029 | 0.0030 | 0.0034 | 0.0041 | 0.0054 | 0.0069 | 60% |
| In–O | 2.162 | 2 | 0.0029 | 0.0030 | 0.0034 | 0.0041 | 0.0055 | 0.0069 | 60% |
| In–O | 2.162 | 2 | 0.0029 | 0.0030 | 0.0034 | 0.0041 | 0.0054 | 0.0069 | 60% |
| In–O | 2.162 | 1 | 0.0029 | 0.0030 | 0.0034 | 0.0041 | 0.0054 | 0.0069 | 60% |
| In–O | 2.162 | 2 | 0.0029 | 0.0030 | 0.0034 | 0.0041 | 0.0055 | 0.0069 | 60% |
| In–O | 2.163 | 1 | 0.0029 | 0.0030 | 0.0034 | 0.0041 | 0.0055 | 0.0069 | 60% |
| In–O | 2.163 | 1 | 0.0029 | 0.0030 | 0.0034 | 0.0041 | 0.0055 | 0.0069 | 60% |
| In–O | 2.203 | 1 | 0.0031 | 0.0033 | 0.0039 | 0.0049 | 0.0066 | 0.0084 | 55% |
| In–O | 2.203 | 1 | 0.0031 | 0.0033 | 0.0039 | 0.0049 | 0.0066 | 0.0084 | 55% |
| In–O | 2.205 | 2 | 0.0032 | 0.0033 | 0.0040 | 0.0049 | 0.0067 | 0.0086 | 55% |
| In–O | 2.205 | 2 | 0.0032 | 0.0033 | 0.0040 | 0.0049 | 0.0067 | 0.0086 | 55% |
| In–O | 2.208 | 2 | 0.0032 | 0.0033 | 0.0040 | 0.0050 | 0.0068 | 0.0087 | 54% |
| In–O | 2.209 | 2 | 0.0032 | 0.0033 | 0.0040 | 0.0050 | 0.0067 | 0.0086 | 54% |
| In–O | 2.209 | 2 | 0.0032 | 0.0033 | 0.0040 | 0.0050 | 0.0067 | 0.0086 | 54% |
| In–O | 2.209 | 2 | 0.0032 | 0.0033 | 0.0040 | 0.0050 | 0.0068 | 0.0087 | 54% |
| In–O | 2.210 | 2 | 0.0032 | 0.0033 | 0.0040 | 0.0050 | 0.0067 | 0.0086 | 54% |
| In–O | 2.210 | 1 | 0.0032 | 0.0033 | 0.0040 | 0.0050 | 0.0067 | 0.0086 | 54% |
| In–O | 2.210 | 1 | 0.0032 | 0.0033 | 0.0040 | 0.0050 | 0.0067 | 0.0086 | 54% |
| In–O | 2.210 | 2 | 0.0032 | 0.0033 | 0.0040 | 0.0050 | 0.0067 | 0.0086 | 54% |
| In–O | 2.211 | 1 | 0.0032 | 0.0034 | 0.0040 | 0.0050 | 0.0068 | 0.0087 | 54% |
| In–O | 2.211 | 1 | 0.0032 | 0.0034 | 0.0040 | 0.0050 | 0.0068 | 0.0087 | 54% |
| In–O | 2.212 | 1 | 0.0032 | 0.0034 | 0.0041 | 0.0051 | 0.0069 | 0.0089 | 54% |
| In–O | 2.213 | 1 | 0.0032 | 0.0034 | 0.0041 | 0.0051 | 0.0070 | 0.0089 | 54% |
| Hg–O | 2.277 | 1 | 0.0031 | 0.0039 | 0.0054 | 0.0072 | 0.0102 | 0.0132 | 60% |
| Hg–O | 2.277 | 1 | 0.0032 | 0.0041 | 0.0058 | 0.0077 | 0.0109 | 0.0142 | 60% |
| Ag–Hg | 2.841 | 2 | 0.0025 | 0.0047 | 0.0087 | 0.0128 | 0.0190 | 0.0252 | 68% |
| Ag–Hg | 2.842 | 1 | 0.0025 | 0.0048 | 0.0088 | 0.0129 | 0.0192 | 0.0256 | 71% |
| Ag–Hg | 2.843 | 2 | 0.0026 | 0.0052 | 0.0096 | 0.0141 | 0.0211 | 0.0280 | 72% |
| Ag–Hg | 2.849 | 1 | 0.0026 | 0.0051 | 0.0094 | 0.0139 | 0.0207 | 0.0276 | 75% |
| Ag–Hg | 2.855 | 1 | 0.0025 | 0.0046 | 0.0084 | 0.0124 | 0.0184 | 0.0245 | 75% |
| Ag–Hg | 2.855 | 1 | 0.0025 | 0.0047 | 0.0087 | 0.0127 | 0.0190 | 0.0252 | 80% |
| Ag–Hg | 2.875 | 2 | 0.0026 | 0.0049 | 0.0089 | 0.0132 | 0.0196 | 0.0260 | 70% |
| Ag–Hg | 2.893 | 2 | 0.0027 | 0.0055 | 0.0103 | 0.0152 | 0.0226 | 0.0300 | 72% |
| Ag–Hg | 2.976 | 2 | 0.0032 | 0.0071 | 0.0133 | 0.0198 | 0.0295 | 0.0393 | 61% |
| Ag–Hg | 2.985 | 1 | 0.0032 | 0.0072 | 0.0136 | 0.0202 | 0.0301 | 0.0400 | 57% |
| Ag–Hg | 2.988 | 2 | 0.0033 | 0.0074 | 0.0139 | 0.0206 | 0.0308 | 0.0410 | 56% |
| Ag–Hg | 2.996 | 1 | 0.0034 | 0.0078 | 0.0147 | 0.0219 | 0.0326 | 0.0434 | 60% |
| Ag–Hg | 3.113 | 2 | 0.0051 | 0.0149 | 0.0289 | 0.0430 | 0.0644 | 0.0858 | 46% |
| Ag–Hg | 3.145 | 2 | 0.0055 | 0.0168 | 0.0327 | 0.0488 | 0.0731 | 0.0974 | 40% |
| Ag–Hg | 3.150 | 2 | 0.0057 | 0.0177 | 0.0345 | 0.0516 | 0.0772 | 0.1029 | 44% |
| Ag–Hg | 3.164 | 2 | 0.0057 | 0.0175 | 0.0342 | 0.0510 | 0.0764 | 0.1017 | 31% |
| Ag–Hg | 3.243 | 2 | 0.0064 | 0.0210 | 0.0411 | 0.0614 | 0.0919 | 0.1225 | 17% |
| Ag–Hg | 3.259 | 2 | 0.0074 | 0.0262 | 0.0515 | 0.0771 | 0.1155 | 0.1539 | 17% |
| Ag–Hg | 3.264 | 2 | 0.0068 | 0.0230 | 0.0452 | 0.0676 | 0.1013 | 0.1350 | 16% |
| Ag–Hg | 3.294 | 2 | 0.0071 | 0.0244 | 0.0480 | 0.0718 | 0.1076 | 0.1433 | 10% |

Where a shell is narrow, a measurement sees its thermal σ² and the static variance of its lengths added together. By kind, and split at any gap of over 0.2 Å, these are:

| Pair | Contacts in the primitive cell | Mean length (Å) | Static variance (Å²) | Thermal σ² at 20 K (Å²) | At 300 K | Range of lengths (Å) | Range of σ² at 300 K |
| --- | --- | --- | --- | --- | --- | --- | --- |
| Na–O | 36 | 2.401 | 0.0031 | 0.0061 | 0.0120 | 2.356 to 2.481 | 0.0107 to 0.0129 |
| Ag–O | 2 | 2.190 | 0.0000 | 0.0029 | 0.0048 | 2.190 to 2.190 | 0.0048 to 0.0048 |
| In–O | 48 | 2.179 | 0.0010 | 0.0030 | 0.0045 | 2.130 to 2.213 | 0.0036 to 0.0051 |
| Hg–O | 2 | 2.277 | 0.0000 | 0.0031 | 0.0075 | 2.277 to 2.277 | 0.0072 to 0.0077 |
| Ag–Hg | 34 | 3.043 | 0.0268 | 0.0044 | 0.0362 | 2.841 to 3.294 | 0.0124 to 0.0771 |

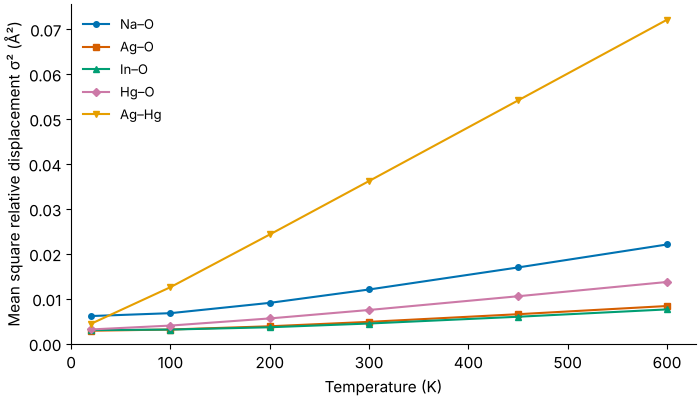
The mean σ² of each kind of near contact in S169. A stiff bond has a small value that rises slowly.

#### Pair distribution

Every pair within 13.5 Å adds a Gaussian of variance σ² at its distance. With ρᵢⱼ(r) the pairs of two elements per Å and per atom, each counted from both of its atoms, ρ the atoms per Å³ and w an element's weight, G(r) = Σ wᵢ·wⱼ·ρᵢⱼ(r)/(⟨w⟩²·r) − 4πr·ρ. Here ρ = 1/15.342. For X-rays w is taken as the atomic number, and for neutrons it is the natural element's scattering length in pymatgen's table. At 300 K, in 1/Å²:

| r (Å) | X-rays | neutrons |
| --- | --- | --- |
| 1.20 | −0.98 | −0.98 |
| 1.30 | −1.06 | −1.06 |
| 1.40 | −1.15 | −1.15 |
| 1.50 | −1.23 | −1.23 |
| 1.60 | −1.31 | −1.31 |
| 1.70 | −1.39 | −1.39 |
| 1.80 | −1.47 | −1.47 |
| 1.90 | −1.56 | −1.56 |
| 2.00 | −1.55 | −1.49 |
| 2.10 | −0.63 | 0.25 |
| 2.20 | −0.04 | 1.63 |
| 2.30 | −1.22 | 0.04 |
| 2.40 | −1.74 | −0.75 |
| 2.50 | −1.85 | −1.28 |
| 2.60 | −1.53 | −1.56 |
| 2.70 | −0.08 | −0.99 |
| 2.80 | 2.19 | 0.47 |
| 2.90 | 3.53 | 2.21 |
| 3.00 | 3.72 | 2.87 |
| 3.10 | 4.92 | 3.73 |
| 3.20 | 7.90 | 5.20 |
| 3.30 | 3.56 | 2.51 |
| 3.40 | 0.47 | −0.26 |
| 3.50 | −1.08 | −1.44 |
| 3.60 | −1.67 | −1.64 |
| 3.70 | −1.47 | −1.39 |
| 3.80 | −0.81 | −0.42 |
| 3.90 | −0.75 | 0.13 |
| 4.00 | −1.47 | −0.76 |
| 4.10 | −1.67 | −1.45 |
| 4.20 | −1.41 | −1.47 |
| 4.30 | −1.11 | −0.82 |
| 4.40 | −0.96 | −0.61 |
| 4.50 | −0.97 | −1.11 |
| 4.60 | −1.23 | −1.53 |
| 4.70 | −1.71 | −1.82 |
| 4.80 | −1.88 | −1.58 |
| 4.90 | −1.25 | −0.43 |
| 5.00 | 0.08 | 1.39 |
| 5.10 | 0.48 | 1.14 |
| 5.20 | 0.87 | 0.49 |
| 5.30 | 1.96 | 1.48 |
| 5.40 | 3.01 | 2.87 |
| 5.50 | 4.72 | 3.39 |
| 5.60 | 4.39 | 2.56 |
| 5.70 | 2.41 | 1.14 |
| 5.80 | 0.96 | −0.05 |
| 5.90 | −0.42 | −1.38 |
| 6.00 | −1.10 | −2.20 |
| 6.10 | −1.22 | −2.37 |
| 6.20 | −1.17 | −2.09 |
| 6.30 | −0.53 | −1.16 |
| 6.40 | 0.72 | −0.02 |
| 6.50 | 0.03 | 0.02 |
| 6.60 | −0.24 | 0.28 |
| 6.70 | −0.04 | 1.33 |
| 6.80 | −0.16 | 1.46 |
| 6.90 | −0.65 | 0.31 |
| 7.00 | −0.66 | 0.00 |
| 7.10 | −0.41 | −0.20 |
| 7.20 | 0.17 | −0.17 |
| 7.30 | 0.77 | 0.37 |
| 7.40 | 0.47 | 0.37 |
| 7.50 | −0.11 | −0.27 |
| 7.60 | −0.51 | −1.01 |
| 7.70 | −0.66 | −1.13 |
| 7.80 | −0.84 | −1.31 |
| 7.90 | −0.97 | −1.48 |
| 8.00 | −0.60 | −0.89 |

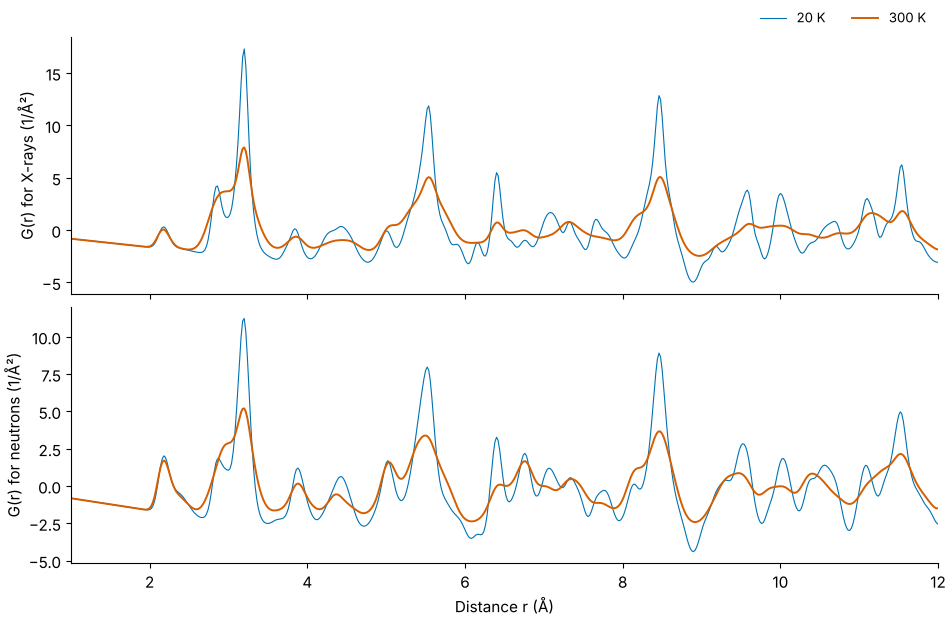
The reduced pair distribution function of S169 at 20 and 300 K, weighted for X-rays and for neutrons. The peaks' widths come from harmonic vibration alone, with no instrument's blur.

#### Kinetic energies and isotopes

An atom's kinetic energy K is half of its share of every mode's energy, and its mean force constant is its mass times its mean square angular frequency. K exceeds the classical 3kT/2 by an amount that, when hot, goes as the force constant over the mass, so among one element's sites the stiffest draws the heavy isotopes most. Modes too soft to count elsewhere are given their classical energy here. For a nominal isotope one unit heavier than the element's mean mass m, whether or not it has one, ln β = (K/kT − 3/2)/(m + 1), to first order in the mass. For the first site below at 300 K that is (51.714/25.852 − 1.5)/(16.00 + 1) = 29.44×10⁻³. Between two phases at equilibrium the difference of their 1000 ln β is the vibrational part of the fractionation, per thousand. In the heaviest elements the nucleus's size matters more.

| Element | Atoms | Nearest neighbour (Å) | K at 20 K (meV) | K at 300 K | K at 600 K | Force constant (N/m) | 1000 ln β at 300 K | At 600 K |
| --- | --- | --- | --- | --- | --- | --- | --- | --- |
| O | 1 | 2.162 | 39.300 | 51.714 | 84.394 | 177 | 29.44 | 7.78 |
| O | 1 | 2.205 | 37.886 | 50.829 | 83.905 | 164 | 27.42 | 7.22 |
| O | 1 | 2.130 | 42.380 | 53.673 | 85.489 | 206 | 33.89 | 9.03 |
| O | 1 | 2.210 | 37.251 | 50.452 | 83.694 | 159 | 26.56 | 6.98 |
| O | 1 | 2.162 | 39.275 | 51.698 | 84.385 | 177 | 29.40 | 7.77 |
| O | 1 | 2.203 | 37.788 | 50.780 | 83.879 | 163 | 27.31 | 7.19 |
| O | 1 | 2.145 | 40.266 | 52.297 | 84.716 | 185 | 30.76 | 8.15 |
| O | 1 | 2.209 | 37.215 | 50.431 | 83.683 | 158 | 26.52 | 6.97 |
| O | 1 | 2.162 | 39.309 | 51.720 | 84.397 | 177 | 29.45 | 7.78 |
| O | 1 | 2.205 | 37.901 | 50.838 | 83.910 | 164 | 27.44 | 7.23 |
| O | 1 | 2.130 | 42.282 | 53.608 | 85.452 | 205 | 33.75 | 8.98 |
| O | 1 | 2.209 | 37.273 | 50.465 | 83.702 | 159 | 26.59 | 6.99 |
| O | 1 | 2.162 | 39.273 | 51.697 | 84.385 | 177 | 29.40 | 7.77 |
| O | 1 | 2.203 | 37.780 | 50.775 | 83.876 | 163 | 27.30 | 7.19 |
| O | 1 | 2.143 | 40.343 | 52.347 | 84.745 | 186 | 30.88 | 8.18 |
| O | 1 | 2.210 | 37.186 | 50.414 | 83.674 | 158 | 26.48 | 6.96 |
| Na | 1 | 2.358 | 19.786 | 42.256 | 79.325 | 65 | 5.61 | 1.43 |
| Na | 1 | 2.360 | 18.069 | 41.686 | 79.031 | 54 | 4.69 | 1.19 |
| Na | 1 | 2.358 | 19.798 | 42.261 | 79.328 | 65 | 5.62 | 1.43 |
| Na | 1 | 2.365 | 17.858 | 41.619 | 78.996 | 53 | 4.58 | 1.16 |
| Na | 1 | 2.358 | 19.776 | 42.253 | 79.324 | 65 | 5.60 | 1.43 |
| Na | 1 | 2.359 | 18.033 | 41.675 | 79.025 | 54 | 4.67 | 1.18 |
| Na | 1 | 2.356 | 19.806 | 42.264 | 79.329 | 65 | 5.62 | 1.43 |
| Na | 1 | 2.365 | 17.902 | 41.632 | 79.003 | 53 | 4.60 | 1.17 |
| Ag | 1 | 2.806 | 8.940 | 39.560 | 77.949 | 67 | 0.28 | 0.07 |
| Ag | 1 | 2.786 | 8.925 | 39.559 | 77.948 | 67 | 0.28 | 0.07 |
| Ag | 1 | 2.839 | 7.259 | 39.302 | 77.819 | 45 | 0.19 | 0.05 |
| Ag | 1 | 2.190 | 8.126 | 39.574 | 77.960 | 70 | 0.28 | 0.07 |
| Ag | 1 | 2.814 | 8.813 | 39.542 | 77.940 | 66 | 0.27 | 0.07 |
| Ag | 1 | 2.779 | 8.632 | 39.513 | 77.925 | 63 | 0.26 | 0.07 |
| Ag | 1 | 2.838 | 7.198 | 39.292 | 77.814 | 44 | 0.18 | 0.05 |
| Ag | 1 | 2.190 | 8.212 | 39.580 | 77.963 | 70 | 0.29 | 0.07 |
| In | 1 | 2.162 | 16.894 | 41.826 | 79.124 | 288 | 1.02 | 0.26 |
| In | 1 | 2.130 | 16.973 | 41.877 | 79.151 | 293 | 1.04 | 0.27 |
| In | 1 | 2.162 | 16.887 | 41.824 | 79.123 | 288 | 1.02 | 0.26 |
| In | 1 | 2.130 | 16.980 | 41.890 | 79.159 | 295 | 1.04 | 0.27 |
| In | 1 | 2.162 | 16.889 | 41.825 | 79.123 | 288 | 1.02 | 0.26 |
| In | 1 | 2.132 | 16.979 | 41.880 | 79.153 | 294 | 1.04 | 0.27 |
| In | 1 | 2.162 | 16.891 | 41.826 | 79.123 | 288 | 1.02 | 0.26 |
| In | 1 | 2.130 | 16.978 | 41.888 | 79.158 | 295 | 1.04 | 0.27 |
| Hg | 1 | 2.855 | 5.678 | 39.082 | 77.708 | 49 | 0.06 | 0.01 |
| Hg | 1 | 2.976 | 4.954 | 38.990 | 77.662 | 34 | 0.04 | 0.01 |
| Hg | 1 | 2.277 | 6.158 | 39.187 | 77.762 | 66 | 0.08 | 0.02 |
| Hg | 1 | 2.985 | 4.868 | 38.981 | 77.658 | 32 | 0.04 | 0.01 |
| Hg | 1 | 2.855 | 5.602 | 39.072 | 77.703 | 47 | 0.06 | 0.01 |
| Hg | 1 | 2.988 | 4.964 | 38.991 | 77.663 | 34 | 0.04 | 0.01 |
| Hg | 1 | 2.277 | 6.213 | 39.193 | 77.765 | 67 | 0.08 | 0.02 |
| Hg | 1 | 2.996 | 4.769 | 38.970 | 77.652 | 31 | 0.04 | 0.01 |

### Limits

As a test, six supercells were drawn from the harmonic phonons' own distribution of displacements, with zero-point motion. This is the rms force that the harmonic constants miss in them, as a share of the whole, at the first of 100, 300 and 600 K where it passes 40%. The test's supercell is smaller than the phonons', and has harmonic constants of its own. A large share need not shift an element's mean frequency much.

| T (K) | All atoms of S169 | O | Na | Ag | In | Hg |
| --- | --- | --- | --- | --- | --- | --- |
| 300 | 37% | 23% | 26% | 64% | 23% | 68% |
| 600 | 68% | 33% | 41% | 89% | 31% | 87% |

The motion is harmonic, so the peaks are symmetric. These values have no error bar of their own. In S169 68% of the rms force at 600 K isn't harmonic, so its values at that temperature and above are rough. For Hg in S169 68% of the rms force isn't harmonic at 300 K, so that element's motion is rough from there. No separate long-range electric term is added to the phonons, so the splitting of longitudinal from transverse optical modes is missing at Γ and rough near it. Neutrons are strongly absorbed by natural Hg and In, and that absorption is left out.

## Fermi surface and conduction of NaInAgHgO2 (S169)

The bands are VASP's, in r²SCAN, with a Hubbard U where the polymorph has one.

The values are those of state S169, which stands for the polymorph.

The cell, in Å, is the one relaxed in r²SCAN+rVV10, with 48 atoms. Tensors are in its Cartesian frame.

```
    3.2273     0.0008     0.0042
    0.0013     5.5866    -0.0112
    1.6676     0.8347    41.1503
```

The density was found in r²SCAN without spin polarisation or U, in VASP, with plane waves to 500 eV on a 10×6×2 mesh. The levels were then calculated on a 14×8×4 mesh, at 228 distinct points, and BoltzTraP2's Fourier series carried them to a 165×99×11 one. The series was made smooth as if the cell were 22 Å long, since the dispersion along a longer one would fade between the calculated points. All that took 20327 s on 60 CPUs (Intel Xeon). These are the levels of the 8 bands that come nearest to the Fermi level, in eV from VASP's value of it, at the 120 points where one is nearest.

| k | Band 281 | Band 282 | Band 283 | Band 284 | Band 285 | Band 286 | Band 287 | Band 288 |
| --- | --- | --- | --- | --- | --- | --- | --- | --- |
| (0, 0.5, 0) | −2.114 | −2.111 | −1.779 | −1.701 | −0.019 | 0.116 | 0.513 | 0.586 |
| (0, 0.5, 0.25) | −2.114 | −2.111 | −1.779 | −1.701 | −0.019 | 0.116 | 0.513 | 0.586 |
| (0, 0.5, 0.5) | −2.114 | −2.111 | −1.779 | −1.701 | −0.019 | 0.116 | 0.513 | 0.586 |
| (0.071, 0.125, 0) | −1.692 | −1.632 | −1.191 | −1.100 | −0.224 | −0.028 | 0.053 | 0.228 |
| (−0.071, 0.125, 0) | −1.693 | −1.633 | −1.192 | −1.100 | −0.224 | −0.028 | 0.053 | 0.228 |
| (0.071, 0.125, 0.25) | −1.692 | −1.632 | −1.188 | −1.103 | −0.224 | −0.028 | 0.053 | 0.228 |
| (−0.071, 0.125, 0.25) | −1.693 | −1.633 | −1.186 | −1.107 | −0.224 | −0.028 | 0.053 | 0.228 |
| (0.071, −0.125, 0.25) | −1.693 | −1.633 | −1.187 | −1.105 | −0.224 | −0.028 | 0.054 | 0.228 |
| (−0.071, −0.125, 0.25) | −1.691 | −1.632 | −1.184 | −1.108 | −0.224 | −0.028 | 0.054 | 0.228 |
| (0.071, 0.125, 0.5) | −1.691 | −1.632 | −1.180 | −1.112 | −0.224 | −0.028 | 0.053 | 0.228 |
| (−0.071, 0.125, 0.5) | −1.693 | −1.633 | −1.180 | −1.113 | −0.224 | −0.028 | 0.054 | 0.228 |
| (0, 0, 0) | −1.606 | −1.496 | −1.350 | −1.305 | −0.835 | −0.622 | −0.031 | 0.060 |
| (0, 0, 0.25) | −1.593 | −1.506 | −1.353 | −1.304 | −0.835 | −0.621 | −0.031 | 0.059 |
| (0, 0, 0.5) | −1.576 | −1.522 | −1.355 | −1.304 | −0.835 | −0.621 | −0.031 | 0.058 |
| (0.143, 0.125, 0) | −1.368 | −1.321 | −0.803 | −0.737 | 0.034 | 0.213 | 0.427 | 0.578 |
| (−0.143, 0.125, 0) | −1.370 | −1.323 | −0.805 | −0.738 | 0.034 | 0.212 | 0.427 | 0.578 |
| (0.143, 0.125, 0.25) | −1.369 | −1.321 | −0.803 | −0.737 | 0.034 | 0.213 | 0.426 | 0.578 |
| (−0.143, 0.125, 0.25) | −1.370 | −1.323 | −0.803 | −0.740 | 0.034 | 0.212 | 0.426 | 0.579 |
| (0.429, −0.25, 0.25) | −0.669 | −0.575 | −0.228 | −0.034 | 0.493 | 0.581 | 1.031 | 1.073 |
| (0.143, −0.125, 0.25) | −1.370 | −1.323 | −0.803 | −0.740 | 0.034 | 0.212 | 0.427 | 0.579 |
| (−0.143, −0.125, 0.25) | −1.368 | −1.321 | −0.799 | −0.741 | 0.034 | 0.213 | 0.427 | 0.578 |
| (0.143, 0.125, 0.5) | −1.368 | −1.321 | −0.800 | −0.740 | 0.034 | 0.213 | 0.426 | 0.578 |
| (−0.143, 0.125, 0.5) | −1.370 | −1.323 | −0.800 | −0.743 | 0.034 | 0.212 | 0.427 | 0.579 |
| (−0.429, 0.25, 0) | −0.669 | −0.575 | −0.228 | −0.035 | 0.493 | 0.581 | 1.031 | 1.073 |
| (−0.429, 0.25, 0.25) | −0.669 | −0.575 | −0.228 | −0.035 | 0.493 | 0.581 | 1.031 | 1.073 |
| (−0.429, 0.25, 0.5) | −0.669 | −0.575 | −0.228 | −0.035 | 0.493 | 0.581 | 1.031 | 1.073 |
| (0.429, 0.25, 0) | −0.667 | −0.576 | −0.228 | −0.039 | 0.508 | 0.592 | 1.026 | 1.084 |
| (0.429, 0.25, 0.25) | −0.667 | −0.576 | −0.228 | −0.039 | 0.508 | 0.592 | 1.026 | 1.084 |
| (−0.429, −0.25, 0.25) | −0.667 | −0.576 | −0.228 | −0.039 | 0.508 | 0.592 | 1.026 | 1.084 |
| (0.429, 0.25, 0.5) | −0.667 | −0.576 | −0.228 | −0.039 | 0.508 | 0.592 | 1.026 | 1.084 |
| (0.143, 0.375, 0) | −2.204 | −2.182 | −1.209 | −1.127 | −0.048 | 0.061 | 1.326 | 1.426 |
| (0.143, 0.375, 0.25) | −2.204 | −2.182 | −1.209 | −1.127 | −0.048 | 0.061 | 1.326 | 1.426 |
| (−0.143, −0.375, 0.25) | −2.204 | −2.182 | −1.209 | −1.127 | −0.048 | 0.061 | 1.326 | 1.426 |
| (0.143, 0.375, 0.5) | −2.204 | −2.182 | −1.209 | −1.127 | −0.048 | 0.061 | 1.326 | 1.426 |
| (−0.143, 0.375, 0) | −2.205 | −2.184 | −1.209 | −1.126 | −0.050 | 0.059 | 1.327 | 1.427 |
| (−0.143, 0.375, 0.25) | −2.205 | −2.184 | −1.209 | −1.126 | −0.050 | 0.059 | 1.327 | 1.427 |
| (0.143, −0.375, 0.25) | −2.205 | −2.184 | −1.209 | −1.126 | −0.050 | 0.059 | 1.327 | 1.427 |
| (−0.143, 0.375, 0.5) | −2.205 | −2.184 | −1.209 | −1.126 | −0.050 | 0.059 | 1.327 | 1.427 |
| (0.429, 0.5, 0) | −0.886 | −0.791 | −0.431 | −0.369 | −0.056 | 0.115 | 0.389 | 0.439 |
| (0.429, 0.5, 0.25) | −0.886 | −0.791 | −0.431 | −0.369 | −0.056 | 0.115 | 0.389 | 0.439 |
| (−0.429, 0.5, 0.25) | −0.886 | −0.791 | −0.431 | −0.369 | −0.056 | 0.115 | 0.389 | 0.439 |
| (0.429, 0.5, 0.5) | −0.886 | −0.791 | −0.431 | −0.369 | −0.056 | 0.115 | 0.389 | 0.439 |
| (0.286, 0, 0) | −0.148 | −0.057 | 0.251 | 0.361 | 0.913 | 1.075 | 1.420 | 1.565 |
| (0.5, 0.5, 0) | −0.993 | −0.958 | −0.854 | −0.271 | −0.117 | 0.057 | 0.117 | 0.125 |
| (0.286, 0, 0.25) | −0.148 | −0.057 | 0.251 | 0.361 | 0.913 | 1.075 | 1.420 | 1.565 |
| (−0.286, 0, 0.25) | −0.148 | −0.057 | 0.251 | 0.361 | 0.913 | 1.075 | 1.420 | 1.565 |
| (0.5, 0.5, 0.25) | −0.993 | −0.958 | −0.854 | −0.271 | −0.117 | 0.057 | 0.117 | 0.125 |
| (0.286, 0, 0.5) | −0.148 | −0.057 | 0.251 | 0.361 | 0.913 | 1.075 | 1.420 | 1.565 |
| (0.5, 0.5, 0.5) | −0.993 | −0.958 | −0.854 | −0.271 | −0.117 | 0.057 | 0.117 | 0.125 |
| (−0.214, 0.25, 0) | −1.814 | −1.791 | −0.260 | −0.196 | 0.060 | 0.178 | 1.833 | 1.892 |
| (−0.214, 0.25, 0.25) | −1.814 | −1.791 | −0.260 | −0.196 | 0.060 | 0.178 | 1.839 | 1.886 |
| (0.214, −0.25, 0.25) | −1.814 | −1.791 | −0.260 | −0.196 | 0.060 | 0.177 | 1.844 | 1.882 |
| (−0.214, 0.25, 0.5) | −1.814 | −1.791 | −0.260 | −0.196 | 0.060 | 0.177 | 1.858 | 1.868 |
| (0.214, 0.25, 0) | −1.812 | −1.789 | −0.258 | −0.195 | 0.062 | 0.179 | 1.843 | 1.886 |
| (0.214, 0.25, 0.25) | −1.812 | −1.789 | −0.258 | −0.195 | 0.062 | 0.179 | 1.834 | 1.896 |
| (−0.214, −0.25, 0.25) | −1.812 | −1.789 | −0.258 | −0.195 | 0.062 | 0.179 | 1.862 | 1.867 |
| (0, −0.125, 0.25) | −1.817 | −1.753 | −1.337 | −1.244 | −0.320 | −0.130 | −0.062 | 0.109 |
| (0, 0.125, 0.5) | −1.817 | −1.752 | −1.327 | −1.254 | −0.320 | −0.130 | −0.062 | 0.110 |
| (0.214, 0.25, 0.5) | −1.812 | −1.789 | −0.258 | −0.195 | 0.062 | 0.179 | 1.842 | 1.887 |
| (0.357, 0, 0) | 0.063 | 0.261 | 0.603 | 0.904 | 1.271 | 1.335 | 1.376 | 1.484 |
| (0, 0.125, 0) | −1.818 | −1.753 | −1.344 | −1.236 | −0.320 | −0.130 | −0.063 | 0.109 |
| (0.357, 0, 0.25) | 0.063 | 0.261 | 0.603 | 0.904 | 1.271 | 1.335 | 1.376 | 1.484 |
| (−0.357, 0, 0.25) | 0.063 | 0.261 | 0.603 | 0.904 | 1.271 | 1.335 | 1.376 | 1.484 |
| (0, 0.125, 0.25) | −1.818 | −1.753 | −1.336 | −1.244 | −0.320 | −0.130 | −0.063 | 0.109 |
| (0.357, 0, 0.5) | 0.063 | 0.261 | 0.603 | 0.904 | 1.271 | 1.335 | 1.376 | 1.484 |
| (0.357, 0.125, 0) | −0.189 | −0.068 | 0.427 | 0.632 | 1.044 | 1.120 | 1.305 | 1.375 |
| (0.357, 0.125, 0.25) | −0.189 | −0.068 | 0.427 | 0.632 | 1.044 | 1.120 | 1.305 | 1.375 |
| (−0.357, −0.125, 0.25) | −0.189 | −0.068 | 0.427 | 0.632 | 1.044 | 1.120 | 1.305 | 1.375 |
| (0.357, 0.125, 0.5) | −0.189 | −0.068 | 0.427 | 0.632 | 1.044 | 1.120 | 1.305 | 1.375 |
| (0.071, 0, 0) | −1.450 | −1.378 | −1.208 | −1.188 | −0.696 | −0.481 | 0.069 | 0.168 |
| (0.071, 0, 0.25) | −1.444 | −1.383 | −1.209 | −1.188 | −0.696 | −0.481 | 0.069 | 0.168 |
| (−0.071, 0, 0.25) | −1.439 | −1.388 | −1.210 | −1.187 | −0.696 | −0.481 | 0.069 | 0.168 |
| (0.071, 0, 0.5) | −1.428 | −1.397 | −1.212 | −1.187 | −0.696 | −0.481 | 0.069 | 0.167 |
| (0.071, 0.5, 0) | −2.183 | −2.173 | −1.693 | −1.609 | 0.071 | 0.202 | 0.610 | 0.686 |
| (0.071, 0.5, 0.25) | −2.183 | −2.173 | −1.693 | −1.609 | 0.071 | 0.202 | 0.610 | 0.686 |
| (−0.071, 0.5, 0.25) | −2.183 | −2.173 | −1.693 | −1.609 | 0.071 | 0.202 | 0.610 | 0.686 |
| (0.071, 0.5, 0.5) | −2.183 | −2.173 | −1.693 | −1.609 | 0.071 | 0.202 | 0.610 | 0.686 |
| (0.5, 0.125, 0) | −0.626 | −0.194 | −0.075 | 0.373 | 1.129 | 1.198 | 1.416 | 1.457 |
| (0.5, 0.125, 0.25) | −0.626 | −0.194 | −0.075 | 0.373 | 1.129 | 1.198 | 1.416 | 1.457 |
| (0.5, −0.125, 0.25) | −0.626 | −0.194 | −0.075 | 0.373 | 1.129 | 1.198 | 1.416 | 1.457 |
| (0.5, 0.125, 0.5) | −0.626 | −0.194 | −0.075 | 0.373 | 1.129 | 1.198 | 1.416 | 1.457 |
| (−0.357, 0.125, 0) | −0.201 | −0.076 | 0.426 | 0.637 | 1.043 | 1.117 | 1.295 | 1.368 |
| (−0.357, 0.125, 0.25) | −0.201 | −0.076 | 0.426 | 0.637 | 1.043 | 1.117 | 1.295 | 1.368 |
| (0.357, −0.125, 0.25) | −0.201 | −0.076 | 0.426 | 0.637 | 1.043 | 1.117 | 1.295 | 1.368 |
| (−0.357, 0.125, 0.5) | −0.201 | −0.076 | 0.426 | 0.637 | 1.043 | 1.117 | 1.295 | 1.368 |
| (0.5, 0, 0) | −0.656 | −0.191 | −0.081 | 0.396 | 1.771 | 1.918 | 2.049 | 2.066 |
| (0.5, 0, 0.25) | −0.656 | −0.191 | −0.081 | 0.396 | 1.771 | 1.918 | 2.049 | 2.066 |
| (0.5, 0, 0.5) | −0.656 | −0.191 | −0.081 | 0.396 | 1.771 | 1.918 | 2.049 | 2.066 |
| (0.143, 0, 0) | −1.088 | −1.056 | −0.855 | −0.820 | −0.309 | −0.102 | 0.368 | 0.477 |
| (0.143, 0, 0.25) | −1.087 | −1.057 | −0.855 | −0.820 | −0.309 | −0.102 | 0.368 | 0.477 |
| (−0.143, 0, 0.25) | −1.084 | −1.060 | −0.855 | −0.820 | −0.309 | −0.102 | 0.368 | 0.477 |
| (0.143, 0, 0.5) | −1.082 | −1.061 | −0.855 | −0.821 | −0.309 | −0.102 | 0.368 | 0.477 |
| (0.357, 0.5, 0) | −1.292 | −1.251 | −0.172 | −0.113 | 0.869 | 0.904 | 1.365 | 1.431 |
| (0.357, 0.5, 0.25) | −1.292 | −1.251 | −0.172 | −0.113 | 0.869 | 0.904 | 1.365 | 1.431 |
| (−0.357, 0.5, 0.25) | −1.292 | −1.251 | −0.172 | −0.113 | 0.869 | 0.904 | 1.365 | 1.431 |
| (0.357, 0.5, 0.5) | −1.292 | −1.251 | −0.172 | −0.113 | 0.869 | 0.904 | 1.365 | 1.431 |
| (−0.357, 0.375, 0) | −1.401 | −1.293 | 0.114 | 0.215 | 0.490 | 0.599 | 1.361 | 1.496 |
| (−0.357, 0.375, 0.25) | −1.401 | −1.293 | 0.114 | 0.215 | 0.490 | 0.599 | 1.361 | 1.496 |
| (0.357, −0.375, 0.25) | −1.401 | −1.293 | 0.114 | 0.215 | 0.490 | 0.599 | 1.361 | 1.496 |
| (−0.357, 0.375, 0.5) | −1.401 | −1.293 | 0.114 | 0.215 | 0.490 | 0.599 | 1.361 | 1.496 |
| (0.357, 0.375, 0) | −1.399 | −1.294 | 0.115 | 0.217 | 0.497 | 0.609 | 1.365 | 1.492 |
| (0.357, 0.375, 0.25) | −1.399 | −1.294 | 0.115 | 0.217 | 0.497 | 0.609 | 1.365 | 1.492 |
| (−0.357, −0.375, 0.25) | −1.399 | −1.294 | 0.115 | 0.217 | 0.497 | 0.609 | 1.365 | 1.492 |
| (0.357, 0.375, 0.5) | −1.399 | −1.294 | 0.115 | 0.217 | 0.497 | 0.609 | 1.365 | 1.492 |
| (0.5, 0.25, 0) | −0.572 | −0.340 | −0.121 | 0.198 | 0.212 | 0.401 | 0.534 | 0.538 |
| (0.5, 0.375, 0) | −0.862 | −0.841 | −0.636 | −0.418 | −0.121 | 0.218 | 0.227 | 0.340 |
| (0.5, 0.25, 0.25) | −0.572 | −0.340 | −0.121 | 0.198 | 0.212 | 0.401 | 0.534 | 0.538 |
| (0.5, 0.375, 0.25) | −0.862 | −0.841 | −0.636 | −0.418 | −0.121 | 0.218 | 0.227 | 0.340 |
| (0.5, −0.375, 0.25) | −0.862 | −0.841 | −0.636 | −0.418 | −0.121 | 0.218 | 0.227 | 0.340 |
| (0.5, −0.25, 0.25) | −0.572 | −0.340 | −0.121 | 0.198 | 0.212 | 0.401 | 0.534 | 0.538 |
| (0.5, 0.25, 0.5) | −0.572 | −0.340 | −0.121 | 0.198 | 0.212 | 0.401 | 0.534 | 0.538 |
| (0.5, 0.375, 0.5) | −0.862 | −0.841 | −0.636 | −0.418 | −0.121 | 0.218 | 0.227 | 0.340 |
| (−0.357, 0.25, 0) | −0.692 | −0.659 | 0.122 | 0.221 | 0.880 | 0.942 | 1.206 | 1.306 |
| (−0.357, 0.25, 0.25) | −0.692 | −0.659 | 0.122 | 0.221 | 0.880 | 0.942 | 1.206 | 1.306 |
| (0.357, −0.25, 0.25) | −0.692 | −0.659 | 0.122 | 0.221 | 0.880 | 0.942 | 1.206 | 1.306 |
| (−0.357, 0.25, 0.5) | −0.692 | −0.659 | 0.122 | 0.221 | 0.880 | 0.942 | 1.206 | 1.306 |
| (0.357, 0.25, 0) | −0.687 | −0.655 | 0.127 | 0.228 | 0.883 | 0.949 | 1.212 | 1.304 |
| (0.357, 0.25, 0.25) | −0.687 | −0.655 | 0.127 | 0.228 | 0.883 | 0.949 | 1.212 | 1.304 |
| (−0.357, −0.25, 0.25) | −0.687 | −0.655 | 0.127 | 0.228 | 0.883 | 0.949 | 1.212 | 1.304 |
| (0.357, 0.25, 0.5) | −0.687 | −0.655 | 0.127 | 0.228 | 0.883 | 0.949 | 1.212 | 1.304 |

For the density VASP printed:

```
       N       E                     dE             d eps       ncg     rms          rms(c)
DAV:   1    -0.910597195007E+03   -0.91060E+03   -0.12748E+01 75870   0.299E+01    0.114E+01
DAV:   2    -0.909259346236E+03    0.13378E+01   -0.40214E+00 86760   0.151E+01    0.409E+00
DAV:   3    -0.909138019281E+03    0.12133E+00   -0.65853E-01 86790   0.501E+00    0.387E+00
DAV:   4    -0.909056215767E+03    0.81804E-01   -0.15311E-01 84915   0.278E+00    0.248E+00
DAV:   5    -0.909000613738E+03    0.55602E-01   -0.57615E-02 87315   0.207E+00    0.877E-01
DAV:   6    -0.908981663564E+03    0.18950E-01   -0.39327E-02 87750   0.127E+00    0.369E-01
DAV:   7    -0.908974344801E+03    0.73188E-02   -0.13508E-02 78735   0.893E-01    0.239E-01
DAV:   8    -0.908971161209E+03    0.31836E-02   -0.64626E-03 73350   0.630E-01    0.124E-01
DAV:   9    -0.908970315308E+03    0.84590E-03   -0.33079E-03 65850   0.385E-01    0.845E-02
DAV:  10    -0.908970046995E+03    0.26831E-03   -0.10820E-03 53490   0.267E-01    0.377E-02
DAV:  11    -0.908969951402E+03    0.95592E-04   -0.49094E-04 46635   0.194E-01    0.149E-02
DAV:  12    -0.908969961390E+03   -0.99878E-05   -0.32718E-04 42075   0.146E-01    0.185E-02
DAV:  13    -0.908969970222E+03   -0.88317E-05   -0.65842E-05 32430   0.113E-01
   1 F= -.90896997E+03 E0= -.90895857E+03  d E =-.228020E-01
```

### The Fermi surface

Counting the electrons on the fine mesh at 300 K puts the Fermi level +5 meV from VASP's. The sheets are:

| Band | Share of the zone filled | States per eV and cell | Speed (10⁶ m/s) | Width (eV) |
| --- | --- | --- | --- | --- |
| 281 | 0.988 | 0.279 | 0.40 | 2.27 |
| 282 | 0.967 | 0.288 | 0.66 | 2.46 |
| 283 | 0.751 | 1.20 | 0.57 | 2.38 |
| 284 | 0.669 | 0.840 | 0.72 | 2.60 |
| 285 | 0.342 | 1.17 | 0.57 | 2.64 |
| 286 | 0.245 | 0.954 | 0.60 | 2.67 |
| 287 | 0.033 | 0.489 | 0.37 | 2.11 |
| 288 | 0.004 | 0.227 | 0.16 | 2.01 |

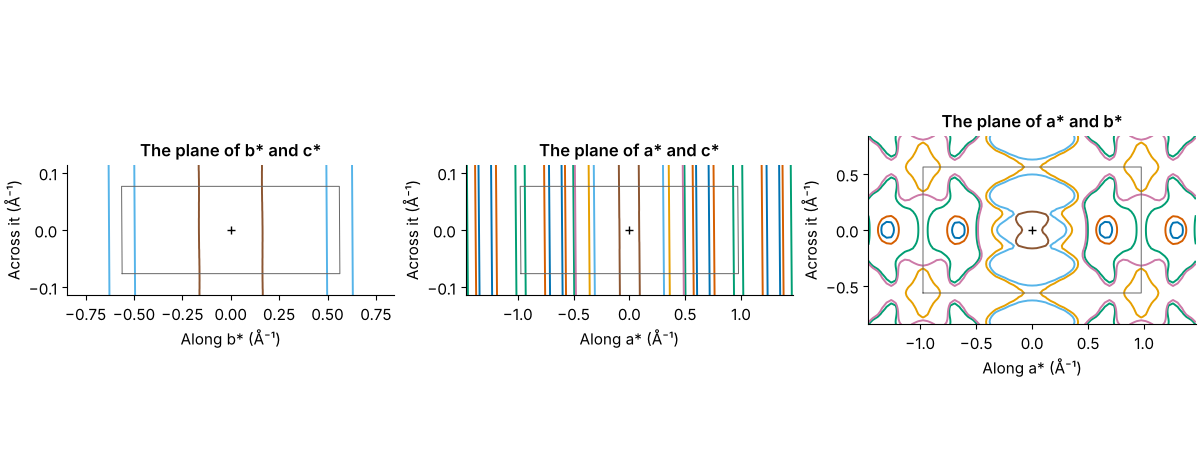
The Fermi surface of NaInAgHgO2 (S169), cut by three planes through Γ, which the cross marks. The grey outline is one cell of the reciprocal lattice, whose a*, b* and c* lie along the Cartesian directions (1.00, 0.00, −0.04), (0.00, 1.00, −0.02) and (0.00, 0.00, 1.00). A long, thin plane is stretched, so its two axes have different scales. Colours tell the bands apart.

### Conduction

With one time τ between collisions, σ/τ = e² ∑ vv (−∂f/∂E) over a unit volume. At 300 K, in 10¹⁹ S/(m s), it is:

```
   20.988     0.005     0.028
    0.005    17.648    -0.035
    0.028    -0.035     0.002
```

Each principal value gives a plasma energy ħ√(σ/τε₀). With one free path λ instead, σ/λ is the same sum with each term over its speed. In 10¹⁴ S/m² it is:

```
    3.360     0.001     0.004
    0.001     2.848    -0.006
    0.004    -0.006     0.001
```

8 bands cross the Fermi level, with 0.11 states per eV and atom and a root mean square speed of 0.57×10⁶ m/s. The unscreened plasma energies along the principal axes are 0.031, 2.9 and 3.2 eV. The product of the resistivity and the free path is 48×10⁻¹⁶ Ω m², the inverse of the mean σ/λ, which is for grains side by side.

| T (K) | Fermi level (meV) | States per eV and atom | σ/τ (S/(m s)) | σ/τ on the coarser mesh | S (μV/K) | S on the coarser mesh |
| --- | --- | --- | --- | --- | --- | --- |
| 300 | +5 | 0.113 | 1.29×10²⁰ | 9.30×10¹⁹ | +3.2 | +0.8 |
| 600 | +5 | 0.115 | 1.29×10²⁰ | 9.37×10¹⁹ | +5.2 | −0.3 |
| 900 | +3 | 0.115 | 1.29×10²⁰ | 9.46×10¹⁹ | +5.8 | −2.8 |

### Limits

The crystal conducts over twenty times worse along (0.00, 0.00, 1.00) than across it, so band transport hardly applies that way. Spin–orbit coupling, which is strong on Hg, may split bands and reshape the sheets. A mesh twice as coarse, on the same density, changes the mean σ/τ by 28%, and a Fourier series smooths the places where bands cross. Spin–orbit coupling is left out. The time between collisions wasn't calculated, since that needs the coupling to phonons, so no resistivity is predicted. One time for all carriers often gives a metal's Seebeck coefficient the wrong sign.
